# Simulated properties of TaTlRuO5, polymorph F3

The nominal charges in TaTlRuO5 are Ta +5, Tl +1, Ru +4 and O -2. A structure search gave the polymorphs and their orderings their names. “The learned potential” is the interatomic potential of that search. Our DFT code, like VASP, is a plane-wave DFT code. r²SCAN+EpsX is a hybrid whose share of exact exchange is set by the crystal's calculated ε∞. These logs supplement a report on the compound, whose other calculations supply the inputs that aren't derived here.

F3-1, one ordering of polymorph F3, as relaxed in r²SCAN+rVV10 with no U, in fractional coordinates:
P-1; a 7.526, b 7.559, c 8.996, α 71.0, β 77.6, γ 73.3
Ta 2i 0.520 0.828 0.805
Ta 2i 0.775 0.544 0.065
Tl 2i 0.956 0.175 0.828
Tl 2i 0.295 0.525 0.444
Ru 2i 0.966 0.720 0.710
Ru 2i 0.719 0.970 0.456
O 2i 0.163 0.460 0.739
O 2i 0.768 0.579 0.823
O 2i 0.619 0.370 0.134
O 2i 0.994 0.681 0.947
O 2i 0.581 0.782 0.014
O 2i 0.905 0.723 0.507
O 2i 0.527 0.818 0.574
O 2i 0.735 0.948 0.688
O 2i 0.318 0.041 0.763
O 2i 0.125 0.874 0.625
Ta has 6 O at 1.87–2.23 Å; Tl has 5 O at 2.57–2.96 Å; Ru has 6 O at 1.78–2.11 Å.
By those neighbours, the Ta polyhedra share corners and edges with one another and form chains; the Tl polyhedra share edges with one another and form isolated groups; the Ru polyhedra share corners and edges with one another and form chains. All the bonds between cations and anions together form a three-dimensional network.

A calculation below may use another cell or other axes, or relax the structure again.

## Magnetism of TaTlRuO5, polymorph F3

These runs look for the magnetic ground state. They fix a Hubbard U, try several fillings of the open shells, and go on to compare spin orders where there are any to compare.

Starting structure, polymorph F3 (state F3-1), as r²SCAN+rVV10 relaxed it
atoms  volume (Å³ an atom)
64     14.354

Our DFT code, linear response in r²SCAN+U, polymorph F3, in a first state, with U in = Ru 4.0 eV, cell repeated 1×1×1
Crystal: 64 atoms, lattice volume = 918.636 Å³
Ru (atom 40 and its equivalents): n₀ = 6.1345, χ₀ = -0.3237 eV⁻¹, χ = -0.1502 eV⁻¹, U = 3.569 eV
Ru (atom 41 and its equivalents): n₀ = 6.1329, χ₀ = -0.3247 eV⁻¹, χ = -0.1508 eV⁻¹, U = 3.550 eV
Ru (atom 42 and its equivalents): n₀ = 6.1329, χ₀ = -0.3247 eV⁻¹, χ = -0.1508 eV⁻¹, U = 3.550 eV
Ru (atom 43 and its equivalents): n₀ = 6.1345, χ₀ = -0.3237 eV⁻¹, χ = -0.1502 eV⁻¹, U = 3.569 eV
Ru (atom 44 and its equivalents): n₀ = 6.1345, χ₀ = -0.3239 eV⁻¹, χ = -0.1502 eV⁻¹, U = 3.570 eV
Ru (atom 45 and its equivalents): n₀ = 6.1329, χ₀ = -0.3248 eV⁻¹, χ = -0.1508 eV⁻¹, U = 3.551 eV
Ru (atom 46 and its equivalents): n₀ = 6.1329, χ₀ = -0.3248 eV⁻¹, χ = -0.1508 eV⁻¹, U = 3.551 eV
Ru (atom 47 and its equivalents): n₀ = 6.1345, χ₀ = -0.3239 eV⁻¹, χ = -0.1502 eV⁻¹, U = 3.570 eV

Our DFT code, linear response in r²SCAN+U, polymorph F3, in the lowest state of the search below, with U in = Ru 3.56 eV, cell repeated 1×1×1
Crystal: 64 atoms, lattice volume = 918.636 Å³
Ru (atom 40 and its equivalents): n₀ = 6.1452, χ₀ = -0.3305 eV⁻¹, χ = -0.1516 eV⁻¹, U = 3.568 eV
Ru (atom 41 and its equivalents): n₀ = 6.1439, χ₀ = -0.3315 eV⁻¹, χ = -0.1523 eV⁻¹, U = 3.547 eV
Ru (atom 42 and its equivalents): n₀ = 6.1439, χ₀ = -0.3315 eV⁻¹, χ = -0.1523 eV⁻¹, U = 3.547 eV
Ru (atom 43 and its equivalents): n₀ = 6.1452, χ₀ = -0.3305 eV⁻¹, χ = -0.1516 eV⁻¹, U = 3.568 eV
Ru (atom 44 and its equivalents): n₀ = 6.1452, χ₀ = -0.3306 eV⁻¹, χ = -0.1516 eV⁻¹, U = 3.568 eV
Ru (atom 45 and its equivalents): n₀ = 6.1439, χ₀ = -0.3316 eV⁻¹, χ = -0.1523 eV⁻¹, U = 3.547 eV
Ru (atom 46 and its equivalents): n₀ = 6.1439, χ₀ = -0.3316 eV⁻¹, χ = -0.1523 eV⁻¹, U = 3.547 eV
Ru (atom 47 and its equivalents): n₀ = 6.1452, χ₀ = -0.3306 eV⁻¹, χ = -0.1516 eV⁻¹, U = 3.568 eV

U by element, polymorph F3. The U used comes from the state before the last search, as the mean over that element's sites, and the last column is how far it moves when recalculated in that search's lowest state
element  U used (eV)  from             change (eV)
Ru       3.56         linear response  0.0

Occupation-matrix control in r²SCAN+U, polymorph F3, Ru with 4 electrons: 9 of 9 starts converged (the shell has 5 high-spin fillings), and the lowest 9 are listed
start                     above lowest (eV an ion)  gap (eV)  moments (μB)
↑ xz yz x2-y2 xy, ↓ none  0.0000                    0.95      O |m| 0.00 to 0.38 Ru |m| 1.03 to 1.04
↑ z2 xz yz xy, ↓ none     0.0000                    0.95      O |m| 0.00 to 0.38 Ru |m| 1.03 to 1.04
↑ z2 yz x2-y2 xy, ↓ none  0.0000                    0.95      O |m| 0.00 to 0.39 Ru |m| 1.03 to 1.04
↑ z2 xz x2-y2 xy, ↓ none  0.0000                    0.95      O |m| 0.00 to 0.39 Ru |m| 1.03 to 1.04
↑ z2 xz yz x2-y2, ↓ none  0.0000                    0.95      O |m| 0.00 to 0.39 Ru |m| 1.03 to 1.04
↑ xz yz xy, ↓ xy          0.0000                    0.95      O |m| 0.00 to 0.39 Ru |m| 1.03 to 1.04
↑ xz yz xy, ↓ yz          0.0000                    0.95      O |m| 0.00 to 0.39 Ru |m| 1.03 to 1.04
↑ yz xy, ↓ yz xy          0.1333                    0.85      Ru |m| 0.00 to 0.00
↑ xz xy, ↓ xz xy          0.1333                    0.85      Ru |m| 0.00 to 0.00

Our DFT code, U-ramping in r²SCAN+U, polymorph F3 (some columns)
ramp step   1: up U = 0.0000 eV  F+E_penalty+E_count = -241108.82479990 eV  (n_scf = 78, accepted)
ramp step   2: up U = 0.2500 eV  F+E_penalty+E_count = -241106.93413600 eV  (n_scf = 18, accepted)
ramp step   3: up U = 0.5000 eV  F+E_penalty+E_count = -241105.05022766 eV  (n_scf = 16, accepted)
ramp step   4: up U = 1.0000 eV  F+E_penalty+E_count = -241101.30278035 eV  (n_scf = 17, accepted)
ramp step   5: up U = 1.5000 eV  F+E_penalty+E_count = -241097.58304037 eV  (n_scf = 24, accepted)
ramp step   6: up U = 2.2500 eV  F+E_penalty+E_count = -241092.05858031 eV  (n_scf = 31, accepted)
ramp step   7: up U = 3.0000 eV  F+E_penalty+E_count = -241086.60929866 eV  (n_scf = 28, accepted)
ramp step   8: up U = 3.5600 eV  F+E_penalty+E_count = -241082.60073096 eV  (n_scf = 49, accepted)

The routes to the ground state at that U, polymorph F3. Each is named for its start, which the run is free to leave. The fillings tried have the nominal charge's count of electrons, or one within an electron of it. Where none of them beat the state that the search began with, an element's lowest filling is that state's
route                          E (eV)         gap (eV)  moments (μB)
lowest of all                  -241086.41985  2.024     Ru -0.93,+0.92,-0.92,+0.93,-0.93,+0.92,-0.92,+0.93
each element's lowest filling  -241083.66684  0.955     O |m| 0.00 to 0.39 Ru +1.04,+1.03,+1.03,+1.04,+1.04,+1.03,+1.03,+1.04
Our code's search              -241086.41985  2.024     Ru -0.93,+0.92,-0.92,+0.93,-0.93,+0.92,-0.92,+0.93
U-ramping                      -241082.60073  0.849     Ru -0.00,+0.00,+0.00,-0.00,-0.00,+0.00,+0.00,-0.00

Unlike fillings after relaxation of the cell and atoms in r²SCAN+U+D4, polymorph F3. The spin orders are calculated on filling 1
state      atoms  volume (Å³ an atom)  space group  E (eV)         gap (eV)  moments (μB)
filling 1  64     14.984               P-1          -241091.09686  1.402     O |m| 0.00 to 0.34 Ru +1.17,+1.14,+1.14,+1.17,+1.17,+1.14,+1.14,+1.17
filling 2  64     14.501               P-1          -241088.07587  0.911     Ru -0.00,-0.00,+0.00,+0.00,+0.00,+0.00,-0.00,-0.00

The same in HSE06+D4, polymorph F3
state      E (eV)         gap (eV)  moments (μB)
filling 1  -240796.22734  1.389     O |m| 0.00 to 0.39 Ru +1.13,+1.10,+1.10,+1.13,+1.13,+1.10,+1.10,+1.13
filling 2  -240797.72542  2.245     O |m| 0.00 to 0.11 Ru -0.87,-0.85,+0.85,+0.87,+0.87,+0.85,-0.85,-0.87

The primitive cell to which the supercells and wavevectors below refer, and its spins, polymorph F3
a =   7.6563   0.0302   0.2329  (Å; length 7.660)
b =   0.2985   9.8115   0.2599  (Å; length 9.820)
c =   4.0050   3.0322  12.9660  (Å; length 13.905)
element  fractional position   moment (μB)
Ru       0.8347 0.5016 0.2132  +1.17
Ru       0.0791 0.2508 0.2138  +1.14
Ru       0.9215 0.7496 0.7859  +1.14
Ru       0.1659 0.4987 0.7865  +1.17
Ru       0.6662 0.9989 0.2866  +1.17
Ru       0.4218 0.2497 0.2859  +1.14
Ru       0.5788 0.7507 0.7138  +1.14
Ru       0.3345 0.0015 0.7131  +1.17

Collinear spin orders in r²SCAN+U, polymorph F3: the lowest 14 of 22, each against parallel spins in its own supercell (rows of the matrix on the primitive cell)
supercell    spins             above parallel (meV a primitive cell)  gap (eV)
100/010/001  udduuddu          -1178.017                              2.01
100/010/001  udududud          -1177.352                              2.13
110/020/001  uuuuudduddddduud  -1140.083                              2.13
101/010/002  ddddduuduuuuuddu  -1139.084                              2.14
110/020/001  duuduuuuuddudddd  -1108.685                              2.11
100/010/001  uudddduu          -1070.691                              2.17
100/010/001  uuuudddd          -1065.189                              2.06
110/020/001  ududdduududuuddd  -972.705                               1.76
100/010/001  uuudduuu          -620.107                               1.70
100/010/001  uuuuduud          -618.832                               1.68
110/020/001  dduudduuuudduudd  -616.258                               1.74
110/020/001  udddduuuduuuuddd  -577.383                               1.78
100/010/001  uuududdd          -575.057                               1.77
100/010/001  uuuuuddu          -573.657                               1.66

The order that is called the lowest from here on, polymorph F3
udduuddu in 100/010/001

Heisenberg fit, E = −Σ J s·s′ over pairs of unit spins within 7.0 Å, polymorph F3: 22 orders, rms energy 747.503 meV, rms miss of an order that is left out 8.210 meV
pair   distance (Å)  pairs a cell  J (meV)   error (meV)
Ru–Ru  3.04–3.04     4             -13.034   0.518
Ru–Ru  3.09–3.09     2             10.370    0.846
Ru–Ru  3.80–3.80     4             -134.304  0.510
Ru–Ru  4.81–4.81     2             -3.780    0.901
Ru–Ru  4.92–4.92     2             -4.484    0.926
Ru–Ru  5.27–5.27     2             -0.385    0.884
Ru–Ru  5.31–5.31     4             -0.395    0.510
Ru–Ru  5.66–5.67     6             -0.415    0.385
Ru–Ru  6.37–6.37     4             0.218     0.504

Our DFT code, HSE06, polymorph F3, the lowest order, run in supercell 100/010/001
Crystal: 64 atoms, lattice volume = 958.949 Å³
Magnetization: 0.0000 μB (288.0000 up, 288.0000 down)
Absolute magnetization: 14.1566 μB (∫|ρ↑−ρ↓|, with the PAW one-centre terms)
E sigma→0 (E₀):  -240785.401756 eV

Our DFT code, HSE06, polymorph F3, a rival (udududud in 100/010/001), run in supercell 100/010/001
Crystal: 64 atoms, lattice volume = 958.949 Å³
Magnetization: 0.0000 μB (288.0000 up, 288.0000 down)
Absolute magnetization: 14.1601 μB (∫|ρ↑−ρ↓|, with the PAW one-centre terms)
E sigma→0 (E₀):  -240785.401132 eV

Classical Monte Carlo on the fitted couplings, without anisotropy, polymorph F3. The order parameter m is the root of the spins' share in their strongest wavevector, and the other columns are the largest cell's. χ is from the net moment's mean square with nothing subtracted, so in a cell with a net moment it grows with the cell
T (K)  m, 384 spins  m, 1536 spins  m, 3840 spins  C (k_B a spin)  χ (μB/T a spin)  net moment / saturation  wavevector
10     0.847         0.828          0.729          0.92            0.000211         0.001                    0 0.5 0.5
15.6   0.695         0.686          0.678          0.91            0.000182         0.001                    0 0.5 0.5
20     0.620         0.373          0.454          1.04            0.000208         0.002                    0 0.5 0.5
25.5   0.470         0.363          0.294          1.11            0.000173         0.002                    0 0.375 0.5
33.9   0.467         0.306          0.195          0.93            0.000172         0.002                    0 0.375 0.5
44.9   0.381         0.226          0.158          0.77            0.000165         0.002                    0 0.375 0.833
55.5   0.356         0.204          0.140          0.85            0.000171         0.003                    0 0.5 0.167

Peaks in that Monte Carlo, polymorph F3
spins  peak of m's variance (K)  maximum of smoothed C (K)  its height (k_B a spin)
384    19.23                     19.2                       1.09
1536   27.4                      20                         1.10
3840   27.38                     19.2                       1.17
peak of m's variance for 8 sets of couplings drawn from the fit's errors, each cooled through half as many temperatures, 384 spins (K): 22.5, 26.26, 35.93, 14.58, 22.38, 33.83, 22.81, 26.86
their standard deviation (K): 6.82
m at the lowest temperature (2 K), from the smallest cell to the largest: 0.968, 0.962, 0.958
the largest cell's strongest wavevector at the 15 temperatures below the peak: 0 0.5 0.5 at 13; 0 0.375 0.333 at 1; 0 0.375 0.5 at 1
its highest m there: 0.958

The lowest order after its own relaxation in r²SCAN+U+D4, polymorph F3
state         atoms  volume (Å³ an atom)  space group  E (eV)         gap (eV)  moments (μB)
lowest order  64     14.871               P-1          -241092.58445  2.088     Ru +1.05,-1.03,-1.03,+1.05,+1.05,-1.03,-1.03,+1.05



Our DFT code, the lowest of the runs with spin–orbit coupling, polymorph F3. Fully relativistic potentials give this energy a zero of its own.
r²SCAN+U gives a shell that isn't half full too little orbital moment, in an f shell by several times, so its orbital and total moments here are unreliable
Magnetization: |M| = 0.0128 μB,  M = (-0.0092, -0.0082, -0.0035) μB
E sigma→0 (E₀):  -240578.595986 eV
--- Hubbard shell moments (per corrected site; Tr N in electrons; μ in μ_B) ---
  shell 0 (Ru): Tr N=6.1747  μ_S=(-0.8880, +1.1795, +0.0406)  μ_L=(-0.0303, +0.0404, -0.0037)  μ=(-0.9182, +1.2198, +0.0369)
  shell 1 (Ru): Tr N=6.1777  μ_S=(+0.8820, -1.1760, -0.0408)  μ_L=(+0.0282, -0.0472, -0.0048)  μ=(+0.9101, -1.2232, -0.0456)
  shell 2 (Ru): Tr N=6.1777  μ_S=(+0.8820, -1.1760, -0.0408)  μ_L=(+0.0282, -0.0472, -0.0048)  μ=(+0.9101, -1.2232, -0.0456)
  shell 3 (Ru): Tr N=6.1747  μ_S=(-0.8880, +1.1795, +0.0406)  μ_L=(-0.0303, +0.0404, -0.0037)  μ=(-0.9182, +1.2198, +0.0369)
  shell 4 (Ru): Tr N=6.1747  μ_S=(-0.8880, +1.1795, +0.0406)  μ_L=(-0.0303, +0.0404, -0.0037)  μ=(-0.9183, +1.2198, +0.0369)
  (the other shells' lines are left out)

Our DFT code, high-frequency dielectric tensor by linear response in HSE06, polymorph F3, and the hybrid's share of exact exchange
  6.318    0.196   -0.270
  0.196    6.127   -0.222
 -0.270   -0.222    4.002
3 / trace = 3 / 16.447 = 0.182
Our DFT code warned that the k-mesh looks too coarse for this response.

On the structure relaxed in r2SCAN+EpsX+D4, polymorph F3 (64 atoms, P-1, 14.677 Å³ an atom). The gaps are between the points of a coarse k-mesh, and so are upper limits
method and order                E (eV)         gap (eV)  net moment (μB)  moments (μB)
r2SCAN+EpsX+D4, lowest order    -241052.93437  2.715     0.0              Ru +0.97,-0.95,-0.95,+0.97,+0.97,-0.95,-0.95,+0.97
r2SCAN+EpsX+D4, parallel spins  -241050.55209  1.687     16.0             O |m| 0.00 to 0.42 Ru +1.07,+1.05,+1.05,+1.07,+1.07,+1.05,+1.05,+1.07
HSE06+D4, lowest order          -240798.65276  2.197     0.0              Ru +0.94,-0.92,-0.92,+0.94,+0.94,-0.92,-0.92,+0.94

The lowest order's own cell after that relaxation, and its moments over 0.3 μB, polymorph F3
a =   7.5544  -0.0006   0.1294  (Å; length 7.556)
b =   0.2567   9.7213   0.1007  (Å; length 9.725)
c =   3.7689   2.7877  12.8825  (Å; length 13.709)
element  fractional position   moment (μB)
Ru       0.8268 0.4978 0.2141  +0.97
Ru       0.0736 0.2465 0.2147  -0.95
Ru       0.9271 0.7539 0.7850  -0.95
Ru       0.1739 0.5026 0.7856  +0.97
Ru       0.6740 0.0027 0.2856  +0.97
Ru       0.4271 0.2540 0.2850  -0.95
Ru       0.5736 0.7463 0.7147  -0.95
Ru       0.3267 0.9977 0.7141  +0.97

### Limits

An order is the lowest only among the collinear ones that were tried, and on the one state of the open shells that they started from. Any temperature is for classical spins with fitted couplings. For an open f shell that isn't half filled, those leave out the shell's large anisotropy, and the temperature is no prediction.

## Thermal expansion and heat capacity of polymorph F3

The phonons here are calculated in the learned interatomic potential that was used for the structure search.

A harmonic crystal doesn't expand. A real one does because its frequencies change with strain, so that straining it can lower the phonons' free energy at the cost of some elastic energy. Two routes are taken. The first expands to first order about the static structure, which gives every direction. The second finds the least of the free energy over several volumes, which also gives the bulk modulus against temperature, but it keeps the static shape of the cell at each volume. Neither includes the change of frequency that the phonons' own amplitudes bring.

Polymorph F3's values are those of ordering F3-1 (P-1, 64 atoms) alone. It stands for 100% of the weight at 300 K, which is its own and that of any other orderings that weren't calculated and are assigned to it. It is periodic, so disorder among the sites isn't included.

### Polymorph F3

The ordering (P-1, 64 atoms) was taken from DFT and relaxed again in the learned potential, since phonons need a structure at rest in the forces that are used. Its volume went from 14.354 to 14.460 Å³ per atom, a change of 0.7%, and the furthest that an atom moved within the cell was 0.104 Å. The conventional cell is then a = 7.540, b = 7.521 and c = 9.038 Å, with α = 70.9°, β = 78.6° and γ = 74.2°.

The force constants come from moving each of the 32 atoms of the primitive cell by ±0.02 Å along three axes, in a supercell of 2816 atoms whose shortest repeat is 36.3 Å. On a mesh of 8×8×8 wave vectors, which avoids Γ, the frequencies reach 28.65 THz and average 10.65 THz. The lowest is 0.16 THz, so none is imaginary.

The mesh's modes are spread as follows, per atom of the crystal. Each mode is divided among the elements by their shares of its kinetic energy.

| Frequency (THz) | All | O | Ru | Ta | Tl |
| --- | --- | --- | --- | --- | --- |
| 0.00 to 0.95 | 0.0723 | 0.0042 | 0.0044 | 0.0108 | 0.0528 |
| 0.95 to 1.91 | 0.2786 | 0.0131 | 0.0121 | 0.0397 | 0.2136 |
| 1.91 to 2.86 | 0.1888 | 0.0163 | 0.0141 | 0.0617 | 0.0968 |
| 2.86 to 3.82 | 0.0889 | 0.0144 | 0.0214 | 0.0453 | 0.0077 |
| 3.82 to 4.77 | 0.1541 | 0.0325 | 0.0610 | 0.0590 | 0.0016 |
| 4.77 to 5.73 | 0.1558 | 0.0553 | 0.0435 | 0.0560 | 0.0009 |
| 5.73 to 6.68 | 0.1254 | 0.0648 | 0.0323 | 0.0277 | 0.0005 |
| 6.68 to 7.64 | 0.1172 | 0.0664 | 0.0230 | 0.0275 | 0.0004 |
| 7.64 to 8.59 | 0.0957 | 0.0566 | 0.0313 | 0.0076 | 0.0002 |
| 8.59 to 9.55 | 0.1448 | 0.1151 | 0.0210 | 0.0085 | 0.0002 |
| 9.55 to 10.50 | 0.0786 | 0.0528 | 0.0229 | 0.0030 | 0.0000 |
| 10.50 to 11.46 | 0.0625 | 0.0568 | 0.0045 | 0.0012 | 0.0000 |
| 11.46 to 12.41 | 0.1075 | 0.0988 | 0.0055 | 0.0032 | 0.0000 |
| 12.41 to 13.37 | 0.1421 | 0.1257 | 0.0147 | 0.0017 | 0.0000 |
| 13.37 to 14.32 | 0.1554 | 0.1421 | 0.0106 | 0.0026 | 0.0000 |
| 14.32 to 15.28 | 0.1895 | 0.1763 | 0.0115 | 0.0016 | 0.0000 |
| 15.28 to 16.23 | 0.2272 | 0.2078 | 0.0176 | 0.0017 | 0.0000 |
| 16.23 to 17.19 | 0.1633 | 0.1522 | 0.0093 | 0.0018 | 0.0000 |
| 17.19 to 18.14 | 0.1010 | 0.0934 | 0.0052 | 0.0023 | 0.0000 |
| 18.14 to 19.10 | 0.0925 | 0.0853 | 0.0025 | 0.0047 | 0.0000 |
| 19.10 to 20.05 | 0.0438 | 0.0402 | 0.0012 | 0.0025 | 0.0000 |
| 20.05 to 21.01 | 0.0277 | 0.0249 | 0.0008 | 0.0020 | 0.0000 |
| 21.01 to 21.96 | 0.0228 | 0.0214 | 0.0003 | 0.0011 | 0.0000 |
| 21.96 to 22.92 | 0.0397 | 0.0385 | 0.0002 | 0.0009 | 0.0000 |
| 25.78 to 26.74 | 0.0625 | 0.0614 | 0.0002 | 0.0009 | 0.0000 |
| 27.69 to 28.65 | 0.0625 | 0.0585 | 0.0040 | 0.0000 | 0.0000 |

#### Heat capacity and entropy

With x = hν/kT, a mode adds k·x²eˣ/(eˣ − 1)² to the heat capacity, k[x/(eˣ − 1) − ln(1 − e⁻ˣ)] to the entropy, and hν/2 + kT ln(1 − e⁻ˣ) to the free energy. These are averaged over the mesh, and given per atom. The mean square frequency is 160.98 THz², which corresponds to a Debye temperature of (h/k)·√(5⟨ν²⟩/3) = 786 K.

| T (K) | Free energy (meV) | Energy (meV) | Entropy (k) | Cv (k) | Cv (J/(g K)) |
| --- | --- | --- | --- | --- | --- |
| 0 | 66.06 | 66.06 | 0.0000 | 0.0000 | 0.0000 |
| 30 | 65.88 | 66.41 | 0.2032 | 0.3416 | 0.0401 |
| 40 | 65.66 | 66.75 | 0.3184 | 0.4628 | 0.0543 |
| 50 | 65.33 | 67.20 | 0.4336 | 0.5719 | 0.0672 |
| 75 | 64.10 | 68.70 | 0.7127 | 0.8167 | 0.0959 |
| 100 | 62.27 | 70.71 | 0.9789 | 1.0426 | 0.1224 |
| 125 | 59.89 | 73.19 | 1.2349 | 1.2592 | 0.1479 |
| 150 | 56.96 | 76.12 | 1.4828 | 1.4636 | 0.1719 |
| 200 | 49.54 | 83.22 | 1.9541 | 1.8154 | 0.2132 |
| 250 | 40.17 | 91.65 | 2.3894 | 2.0836 | 0.2447 |
| 300 | 29.00 | 101.07 | 2.7877 | 2.2813 | 0.2679 |
| 350 | 16.20 | 111.23 | 3.1509 | 2.4269 | 0.2850 |
| 400 | 1.90 | 121.93 | 3.4824 | 2.5353 | 0.2977 |
| 450 | −13.77 | 133.04 | 3.7859 | 2.6172 | 0.3074 |
| 500 | −30.69 | 144.46 | 4.0651 | 2.6801 | 0.3147 |
| 600 | −67.92 | 167.96 | 4.5621 | 2.7682 | 0.3251 |
| 700 | −109.13 | 192.08 | 4.9934 | 2.8251 | 0.3318 |
| 800 | −153.83 | 216.60 | 5.3733 | 2.8637 | 0.3363 |
| 900 | −201.62 | 241.40 | 5.7123 | 2.8910 | 0.3395 |
| 1000 | −252.19 | 266.40 | 6.0180 | 2.9109 | 0.3418 |

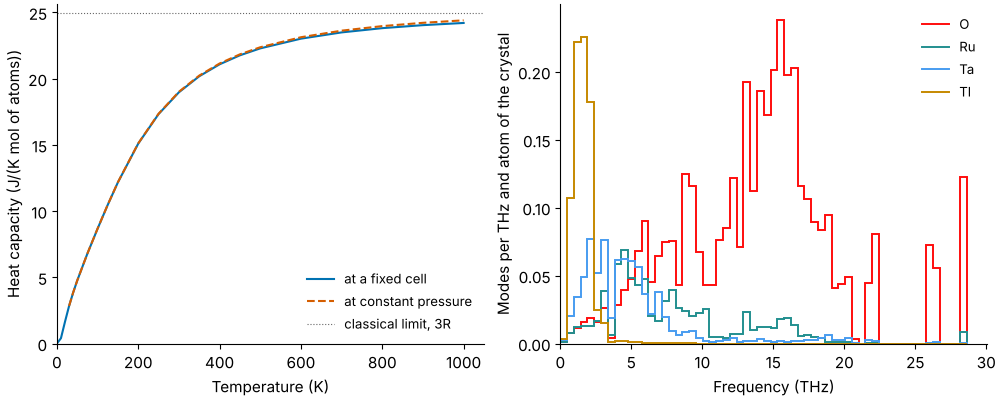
The lattice's heat capacity in F3 (left), and the density of the phonons from which it comes, divided among the elements by their shares of each mode's kinetic energy (right).

#### Stiffness

The cell was strained by ±0.6% in each of the six Voigt directions, with shears as engineering strains, and its atoms were relaxed each time. x, y and z are the Cartesian axes in which the conventional cell's unit vectors are a = (−1.000, 0.000, −0.006), b = (−0.277, −0.466, 0.840), c = (−0.202, 0.684, 0.701). Stresses are in GPa, and positive in tension.

| Strain | xx | yy | zz | yz | xz | xy | Energy (meV/atom) | Largest shift (Å) |
| --- | --- | --- | --- | --- | --- | --- | --- | --- |
| +xx | 0.991 | 0.432 | 0.083 | −0.037 | −0.034 | 0.037 | 0.271 | 0.024 |
| −xx | −0.995 | −0.436 | −0.088 | 0.037 | 0.037 | −0.041 | 0.271 | 0.025 |
| +yy | 0.432 | 1.023 | 0.129 | −0.002 | −0.017 | −0.044 | 0.279 | 0.013 |
| −yy | −0.436 | −1.023 | −0.137 | 0.000 | 0.020 | 0.039 | 0.279 | 0.013 |
| +zz | 0.083 | 0.129 | 0.254 | 0.001 | −0.017 | −0.048 | 0.071 | 0.020 |
| −zz | −0.088 | −0.137 | −0.263 | 0.001 | 0.021 | 0.050 | 0.073 | 0.020 |
| +yz | −0.037 | −0.001 | −0.002 | 0.073 | −0.017 | −0.012 | 0.022 | 0.011 |
| −yz | 0.037 | 0.001 | −0.003 | −0.075 | 0.019 | 0.011 | 0.022 | 0.011 |
| +xz | −0.035 | −0.019 | −0.020 | −0.019 | 0.072 | −0.032 | 0.022 | 0.013 |
| −xz | 0.036 | 0.018 | 0.018 | 0.017 | −0.071 | 0.031 | 0.021 | 0.013 |
| +xy | 0.040 | −0.040 | −0.049 | −0.013 | −0.031 | 0.409 | 0.113 | 0.011 |
| −xy | −0.037 | 0.042 | 0.049 | 0.011 | 0.032 | −0.407 | 0.112 | 0.011 |

Each column of the stiffness is the difference between two such stresses over 0.012. So C₁₁ = (0.991 − (−0.995))/0.012 = 165.5 GPa. Making the matrix symmetric and giving it the relaxed structure's symmetry changes no entry by more than 0.1 GPa.

| C (GPa) | xx | yy | zz | yz | xz | xy |
| --- | --- | --- | --- | --- | --- | --- |
| xx | 165.5 | 72.4 | 14.2 | −6.2 | −5.9 | 6.5 |
| yy | 72.4 | 170.5 | 22.1 | −0.2 | −3.1 | −6.9 |
| zz | 14.2 | 22.1 | 43.1 | 0.1 | −3.2 | −8.2 |
| yz | −6.2 | −0.2 | 0.1 | 12.4 | −3.0 | −2.0 |
| xz | −5.9 | −3.1 | −3.2 | −3.0 | 11.9 | −5.2 |
| xy | 6.5 | −6.9 | −8.2 | −2.0 | −5.2 | 68.0 |

Its least eigenvalue is 8.1 GPa, so it resists every strain. Its inverse is the compliance S, and one over the sum of S's upper left nine entries is the static bulk modulus under even pressure, 35.6 GPa.

#### Grüneisen parameters

The force constants were calculated again in each of the twelve strained cells. A mode with eigenvector e and angular frequency ω then has γᵢ = −⟨e|∂D/∂εᵢ|e⟩/(2ω²) = −∂ln ω/∂εᵢ, where D is the dynamical matrix, and its volume parameter is the mean of γ along x, y and z. The optical modes at Γ are these. Modes within 0.005 THz share their mean. No separate long-range electric term is added to the phonons, so the splitting of longitudinal from transverse optical modes is missing at Γ and rough near it.

| Mode | THz | Mostly | γ xx | γ yy | γ zz | γ volume |
| --- | --- | --- | --- | --- | --- | --- |
| 4 | 0.69 | Tl 67% | −1.38 | 1.06 | −1.50 | −0.61 |
| 5 | 1.07 | Tl 96% | 0.90 | 0.84 | 1.29 | 1.01 |
| 6 | 1.29 | Tl 83% | −0.81 | −0.30 | −2.27 | −1.13 |
| 7 | 1.34 | Tl 95% | −2.18 | 0.39 | 1.74 | −0.01 |
| 8 | 1.49 | Tl 88% | 0.49 | 1.35 | 1.42 | 1.08 |
| 9 | 1.54 | Tl 90% | 0.19 | 1.36 | 1.00 | 0.85 |
| 10 | 1.55 | Tl 85% | 0.08 | 0.94 | 1.49 | 0.84 |
| 11 | 1.65 | Tl 95% | −0.38 | 1.23 | 1.23 | 0.69 |
| 12 | 1.95 | Tl 76% | 1.43 | 0.81 | 0.23 | 0.82 |
| 13 | 2.02 | Tl 78% | 0.66 | 1.64 | 1.74 | 1.35 |
| 14 | 2.20 | Tl 57% | −0.20 | 0.57 | 1.58 | 0.65 |
| 15 | 2.25 | Tl 83% | 1.96 | 2.09 | 1.48 | 1.84 |
| 16 | 2.31 | Tl 49% | 0.58 | 0.30 | −0.27 | 0.20 |
| 17 | 2.83 | Ta 48% | −0.37 | −0.48 | 0.85 | 0.00 |
| 18 | 2.87 | Ta 73% | −0.24 | −0.17 | −0.06 | −0.15 |
| 19 | 3.08 | Ta 65% | −0.61 | −0.15 | 0.20 | −0.18 |
| 20 | 3.21 | Ru 48% | 0.23 | 0.07 | 0.28 | 0.19 |
| 21 | 4.11 | Ta 47% | 0.59 | 0.34 | 0.06 | 0.33 |
| 22 | 4.15 | Ta 47% | 0.41 | 0.09 | 0.26 | 0.25 |
| 23 | 4.38 | Ru 47% | −0.08 | 0.20 | 0.03 | 0.05 |
| 24 | 4.62 | Ru 42% | −0.61 | −0.13 | 0.25 | −0.16 |
| 25 | 4.82 | Ta 42% | 0.64 | 0.86 | 0.46 | 0.65 |
| 26 | 4.87 | Ta 64% | −0.05 | 0.71 | −0.04 | 0.21 |
| 27 | 4.99 | Ru 54% | 0.65 | 0.01 | 0.07 | 0.24 |
| 28 | 5.17 | Ru 54% | −0.05 | 0.23 | 0.00 | 0.06 |
| 29 | 5.42 | O 71% | −0.43 | −0.60 | −0.22 | −0.42 |
| 30 | 5.50 | O 70% | 0.12 | −0.34 | −0.13 | −0.12 |
| 31 | 5.70 | O 53% | 0.69 | 0.50 | −0.20 | 0.33 |
| 32 | 5.89 | O 69% | −0.90 | −0.09 | −0.11 | −0.37 |
| 33 | 5.98 | Ta 39% | 0.11 | 0.65 | 0.17 | 0.31 |
| 34 | 6.34 | Ru 47% | −0.11 | 0.33 | 0.05 | 0.09 |
| 35 | 6.78 | O 55% | 0.25 | 0.45 | −0.37 | 0.11 |
| 36 | 6.84 | Ta 48% | 0.30 | 0.56 | −0.14 | 0.24 |
| 37 | 7.24 | O 47% | 0.26 | −0.04 | −0.19 | 0.01 |
| 38 | 7.48 | O 66% | −0.41 | 0.04 | −0.12 | −0.16 |
| 39 | 7.80 | O 66% | −0.20 | −0.15 | 0.05 | −0.10 |
| 40 | 7.84 | O 70% | 0.16 | 0.15 | 0.07 | 0.13 |
| 41 | 8.73 | O 82% | 0.35 | −0.09 | 0.04 | 0.10 |
| 42 | 8.78 | O 82% | 0.21 | −0.01 | −0.07 | 0.04 |
| 43 | 8.79 | O 65% | 0.21 | −0.01 | −0.07 | 0.04 |
| 44 | 9.23 | O 73% | 0.45 | 0.10 | −0.12 | 0.14 |
| 45 | 9.24 | O 81% | −0.13 | −0.05 | −0.22 | −0.14 |
| 46 | 9.56 | O 54% | 0.38 | 0.29 | −0.04 | 0.21 |
| 47 | 9.76 | O 92% | −0.59 | −0.16 | 0.18 | −0.19 |
| 48 | 10.22 | O 49% | 0.82 | 0.49 | 0.02 | 0.44 |
| 49 | 10.62 | O 93% | 0.81 | 1.15 | 0.03 | 0.67 |
| 50 | 11.39 | O 95% | 0.86 | 0.29 | 0.03 | 0.39 |
| 51 | 11.95 | O 97% | 0.76 | 1.42 | 0.15 | 0.77 |
| 52 | 12.03 | O 93% | 0.55 | 0.94 | −0.35 | 0.38 |
| 53 | 12.23 | O 89% | 0.59 | 0.67 | 0.09 | 0.45 |
| 54 | 12.67 | O 88% | 0.63 | 1.51 | 0.32 | 0.82 |
| 55 | 12.87 | O 80% | 0.90 | 1.33 | 0.36 | 0.86 |
| 56 | 12.94 | O 88% | 0.53 | 1.00 | 0.22 | 0.58 |
| 57 | 13.19 | O 91% | 0.44 | 0.90 | 0.11 | 0.48 |
| 58 | 13.31 | O 94% | 0.48 | 0.80 | 0.22 | 0.50 |
| 59 | 13.39 | O 87% | 1.40 | 1.36 | 0.31 | 1.02 |
| 60 | 13.66 | O 82% | 0.92 | 1.49 | 0.29 | 0.90 |
| 61 | 13.84 | O 84% | 0.42 | 0.84 | 0.13 | 0.46 |
| 62 | 14.02 | O 94% | 1.22 | 0.87 | 0.10 | 0.73 |
| 63 | 14.24 | O 94% | 0.48 | 1.01 | 0.19 | 0.56 |
| 64 | 14.31 | O 94% | 0.54 | 0.46 | 0.04 | 0.35 |
| 65 | 14.47 | O 90% | 0.60 | 0.26 | −0.09 | 0.26 |
| 66 | 14.48 | O 91% | 0.43 | 0.83 | 0.14 | 0.47 |
| 67 | 14.91 | O 95% | 0.53 | 0.71 | 0.16 | 0.46 |
| 68 | 15.11 | O 97% | 0.92 | 0.72 | 0.04 | 0.56 |
| 69 | 15.28 | O 95% | 0.24 | 0.52 | 0.10 | 0.29 |
| 70 | 15.37 | O 92% | 0.41 | 0.90 | 0.05 | 0.46 |
| 71 | 15.41 | O 95% | 0.57 | 0.56 | 0.07 | 0.40 |
| 72 | 15.61 | O 91% | 0.57 | 0.76 | 0.11 | 0.48 |
| 73 | 15.61 | O 88% | 0.57 | 0.76 | 0.11 | 0.48 |
| 74 | 15.75 | O 94% | 0.83 | 0.85 | 0.18 | 0.62 |
| 75 | 15.79 | O 92% | 1.42 | 1.11 | 0.15 | 0.89 |
| 76 | 15.99 | O 90% | 0.77 | 0.64 | 0.11 | 0.51 |
| 77 | 16.18 | O 92% | 0.84 | 0.79 | −0.04 | 0.53 |
| 78 | 16.31 | O 85% | 0.85 | 0.90 | −0.01 | 0.58 |
| 79 | 16.34 | O 93% | 0.73 | 0.94 | 0.46 | 0.71 |
| 80 | 16.56 | O 97% | 0.91 | 0.66 | 0.03 | 0.54 |
| 81 | 16.90 | O 93% | 0.83 | 0.69 | 0.01 | 0.51 |
| 82 | 16.93 | O 98% | 1.11 | 0.85 | 0.03 | 0.66 |
| 83 | 17.55 | O 94% | 0.79 | 0.66 | 0.07 | 0.50 |
| 84 | 17.61 | O 91% | 0.86 | 0.91 | 0.08 | 0.62 |
| 85 | 17.90 | O 95% | 0.84 | 0.79 | 0.15 | 0.60 |
| 86 | 18.23 | O 93% | 0.68 | 0.67 | 0.07 | 0.47 |
| 87 | 18.83 | O 93% | 0.17 | 0.59 | 0.01 | 0.26 |
| 88 | 18.90 | O 93% | 0.50 | 0.58 | 0.29 | 0.46 |
| 89 | 19.30 | O 93% | 0.59 | 0.52 | 0.35 | 0.49 |
| 90 | 20.15 | O 90% | 0.50 | 0.69 | 0.24 | 0.48 |
| 91 | 21.83 | O 94% | 0.26 | 0.12 | 0.28 | 0.22 |
| 92 | 22.31 | O 98% | 0.10 | 0.14 | 0.11 | 0.12 |
| 93 | 26.04 | O 99% | 0.84 | 0.63 | 0.04 | 0.50 |
| 94 | 26.11 | O 98% | 0.99 | 0.66 | 0.02 | 0.56 |
| 95 | 28.42 | O 94% | 1.83 | 1.36 | 0.06 | 1.08 |
| 96 | 28.62 | O 93% | 1.84 | 1.36 | 0.07 | 1.09 |

Over the whole mesh, with the branches numbered by frequency at each wave vector:

| Branch | Range (THz) | Mean γ | Its standard deviation | Heat capacity at 300 K (k) | Mostly |
| --- | --- | --- | --- | --- | --- |
| 1 | 0.16 to 0.78 | −0.14 | 0.81 | 0.999 | Tl 83% |
| 2 | 0.25 to 0.99 | 0.00 | 1.15 | 0.999 | Tl 67% |
| 3 | 0.38 to 1.10 | 0.44 | 0.71 | 0.998 | Tl 71% |
| 4 | 0.72 to 1.23 | 0.46 | 0.56 | 0.997 | Tl 76% |
| 5 | 1.05 to 1.33 | 0.15 | 0.59 | 0.997 | Tl 80% |
| 6 | 1.19 to 1.45 | 0.15 | 0.44 | 0.996 | Tl 81% |
| 7 | 1.31 to 1.57 | 0.17 | 0.33 | 0.996 | Tl 84% |
| 8 | 1.32 to 1.65 | 0.50 | 0.42 | 0.995 | Tl 80% |
| 9 | 1.47 to 1.78 | 0.48 | 0.39 | 0.994 | Tl 77% |
| 10 | 1.55 to 1.87 | 0.54 | 0.39 | 0.994 | Tl 72% |
| 11 | 1.66 to 1.92 | 0.63 | 0.33 | 0.993 | Tl 67% |
| 12 | 1.81 to 2.07 | 0.72 | 0.41 | 0.992 | Tl 63% |
| 13 | 1.86 to 2.14 | 1.14 | 0.47 | 0.991 | Tl 71% |
| 14 | 2.10 to 2.27 | 1.62 | 0.62 | 0.990 | Tl 75% |
| 15 | 2.15 to 2.41 | 1.03 | 0.65 | 0.989 | Tl 58% |
| 16 | 2.25 to 2.59 | 0.14 | 0.21 | 0.988 | Ta 51% |
| 17 | 2.45 to 2.92 | 0.15 | 0.18 | 0.985 | Ta 47% |
| 18 | 2.71 to 3.15 | −0.12 | 0.20 | 0.982 | Ta 54% |
| 19 | 2.80 to 3.23 | 0.07 | 0.12 | 0.980 | Ta 38% |
| 20 | 3.15 to 3.58 | 0.18 | 0.13 | 0.977 | Ta 62% |
| 21 | 3.76 to 4.10 | 0.03 | 0.18 | 0.968 | Ru 45% |
| 22 | 3.97 to 4.32 | 0.29 | 0.14 | 0.964 | Ta 44% |
| 23 | 4.09 to 4.53 | 0.23 | 0.20 | 0.961 | Ta 43% |
| 24 | 4.26 to 4.62 | 0.07 | 0.16 | 0.958 | Ta 40% |
| 25 | 4.49 to 4.80 | 0.26 | 0.17 | 0.954 | Ru 39% |
| 26 | 4.69 to 5.02 | 0.23 | 0.14 | 0.952 | Ru 38% |
| 27 | 4.82 to 5.24 | 0.17 | 0.22 | 0.947 | Ta 44% |
| 28 | 5.13 to 5.42 | 0.07 | 0.21 | 0.943 | O 38% |
| 29 | 5.24 to 5.57 | 0.06 | 0.22 | 0.940 | O 38% |
| 30 | 5.35 to 5.75 | 0.04 | 0.10 | 0.937 | O 43% |
| 31 | 5.67 to 5.88 | −0.03 | 0.15 | 0.931 | O 49% |
| 32 | 5.83 to 6.01 | 0.09 | 0.19 | 0.929 | O 46% |
| 33 | 5.96 to 6.39 | −0.09 | 0.18 | 0.923 | O 61% |
| 34 | 6.25 to 6.52 | 0.09 | 0.05 | 0.918 | O 50% |
| 35 | 6.62 to 7.01 | 0.12 | 0.06 | 0.906 | O 60% |
| 36 | 6.86 to 7.24 | 0.17 | 0.11 | 0.900 | O 48% |
| 37 | 7.17 to 7.43 | −0.08 | 0.11 | 0.895 | O 48% |
| 38 | 7.38 to 7.77 | −0.22 | 0.08 | 0.886 | O 74% |
| 39 | 7.65 to 8.01 | 0.04 | 0.11 | 0.878 | O 61% |
| 40 | 7.82 to 8.36 | 0.04 | 0.16 | 0.872 | O 58% |
| 41 | 8.29 to 8.74 | 0.13 | 0.11 | 0.861 | O 58% |
| 42 | 8.67 to 8.94 | −0.05 | 0.12 | 0.850 | O 80% |
| 43 | 8.83 to 9.08 | 0.03 | 0.10 | 0.845 | O 81% |
| 44 | 8.98 to 9.23 | 0.03 | 0.10 | 0.840 | O 83% |
| 45 | 9.06 to 9.52 | 0.05 | 0.09 | 0.832 | O 79% |
| 46 | 9.34 to 9.73 | 0.07 | 0.09 | 0.826 | O 71% |
| 47 | 9.75 to 10.05 | 0.14 | 0.18 | 0.815 | O 72% |
| 48 | 10.07 to 10.34 | 0.31 | 0.09 | 0.805 | O 61% |
| 49 | 10.62 to 11.15 | 0.67 | 0.06 | 0.782 | O 88% |
| 50 | 11.12 to 11.41 | 0.52 | 0.05 | 0.767 | O 94% |
| 51 | 11.60 to 11.94 | 0.60 | 0.10 | 0.751 | O 92% |
| 52 | 11.70 to 12.21 | 0.49 | 0.11 | 0.743 | O 91% |
| 53 | 12.06 to 12.45 | 0.50 | 0.07 | 0.734 | O 91% |
| 54 | 12.22 to 12.71 | 0.55 | 0.13 | 0.726 | O 92% |
| 55 | 12.43 to 13.04 | 0.72 | 0.10 | 0.713 | O 89% |
| 56 | 12.91 to 13.16 | 0.80 | 0.12 | 0.705 | O 88% |
| 57 | 13.06 to 13.31 | 0.85 | 0.14 | 0.699 | O 89% |
| 58 | 13.19 to 13.41 | 0.86 | 0.13 | 0.695 | O 88% |
| 59 | 13.33 to 13.72 | 0.71 | 0.10 | 0.687 | O 90% |
| 60 | 13.37 to 13.90 | 0.59 | 0.13 | 0.680 | O 91% |
| 61 | 13.81 to 14.17 | 0.51 | 0.11 | 0.670 | O 92% |
| 62 | 14.00 to 14.27 | 0.55 | 0.09 | 0.665 | O 92% |
| 63 | 14.10 to 14.41 | 0.50 | 0.09 | 0.660 | O 92% |
| 64 | 14.28 to 14.63 | 0.47 | 0.10 | 0.652 | O 91% |
| 65 | 14.44 to 14.84 | 0.38 | 0.07 | 0.646 | O 92% |
| 66 | 14.51 to 14.89 | 0.30 | 0.08 | 0.641 | O 94% |
| 67 | 14.67 to 15.12 | 0.41 | 0.08 | 0.634 | O 93% |
| 68 | 15.02 to 15.25 | 0.53 | 0.11 | 0.628 | O 94% |
| 69 | 15.16 to 15.31 | 0.39 | 0.11 | 0.623 | O 95% |
| 70 | 15.23 to 15.40 | 0.36 | 0.11 | 0.620 | O 94% |
| 71 | 15.30 to 15.52 | 0.43 | 0.13 | 0.617 | O 92% |
| 72 | 15.40 to 15.69 | 0.49 | 0.10 | 0.612 | O 91% |
| 73 | 15.60 to 15.81 | 0.59 | 0.08 | 0.606 | O 92% |
| 74 | 15.68 to 15.96 | 0.60 | 0.09 | 0.601 | O 91% |
| 75 | 15.82 to 16.10 | 0.64 | 0.08 | 0.597 | O 90% |
| 76 | 15.95 to 16.24 | 0.63 | 0.07 | 0.591 | O 91% |
| 77 | 16.15 to 16.47 | 0.62 | 0.06 | 0.585 | O 91% |
| 78 | 16.23 to 16.56 | 0.65 | 0.07 | 0.580 | O 93% |
| 79 | 16.34 to 16.64 | 0.61 | 0.07 | 0.575 | O 94% |
| 80 | 16.56 to 16.84 | 0.64 | 0.06 | 0.570 | O 93% |
| 81 | 16.76 to 17.12 | 0.60 | 0.05 | 0.560 | O 95% |
| 82 | 16.92 to 17.38 | 0.58 | 0.05 | 0.553 | O 93% |
| 83 | 17.27 to 17.71 | 0.56 | 0.05 | 0.543 | O 92% |
| 84 | 17.53 to 17.96 | 0.51 | 0.09 | 0.532 | O 93% |
| 85 | 17.69 to 18.37 | 0.52 | 0.10 | 0.521 | O 92% |
| 86 | 18.16 to 18.57 | 0.49 | 0.05 | 0.509 | O 91% |
| 87 | 18.55 to 18.90 | 0.35 | 0.05 | 0.497 | O 93% |
| 88 | 18.91 to 19.18 | 0.40 | 0.05 | 0.486 | O 92% |
| 89 | 19.23 to 19.99 | 0.48 | 0.01 | 0.466 | O 92% |
| 90 | 19.94 to 20.62 | 0.46 | 0.02 | 0.445 | O 90% |
| 91 | 21.73 to 22.07 | 0.19 | 0.02 | 0.393 | O 94% |
| 92 | 22.17 to 22.39 | 0.13 | 0.01 | 0.381 | O 98% |
| 93 | 25.92 to 26.08 | 0.51 | 0.00 | 0.279 | O 99% |
| 94 | 26.14 to 26.58 | 0.55 | 0.01 | 0.269 | O 98% |
| 95 | 28.40 to 28.55 | 1.09 | 0.00 | 0.223 | O 94% |
| 96 | 28.55 to 28.65 | 1.10 | 0.00 | 0.220 | O 93% |

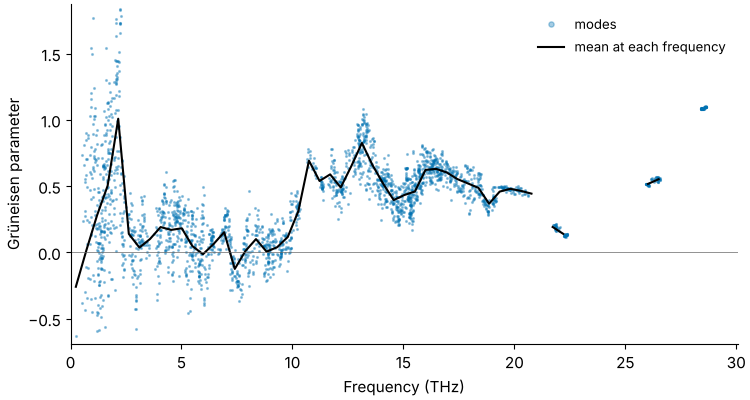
The volume Grüneisen parameters of 2,500 modes of F3 picked at random from the mesh, of which 35 lie outside the plot. A positive one softens as the crystal swells. Modes with a negative one hold 17.1% of the heat capacity at 300 K.

#### Expansion to first order

Warming at a fixed cell builds up a thermal pressure, positive in compression, whose slope with temperature is Σ c·γᵢ/V over the modes, where c is a mode's heat capacity. Letting the cell yield turns that into α = S·Σ c·γ/V. At 300 K, Cv = 2.2813 k per atom and V = 14.460 Å³ per atom, so Cv/V = 2.1783 MPa/K.

| Direction | γ, weighted by heat capacity | Thermal pressure's slope (MPa/K) | α (10⁻⁶/K) |
| --- | --- | --- | --- |
| xx | 0.300 | 0.653 | 1.85 |
| yy | 0.511 | 1.114 | 4.41 |
| zz | 0.248 | 0.540 | 8.51 |
| yz | 0.034 | 0.074 | 6.32 |
| xz | −0.006 | −0.014 | 1.80 |
| xy | −0.260 | −0.567 | −6.72 |

The first three add up to a volume coefficient of 14.8×10⁻⁶/K, and the shears are engineering strains. The tensor's principal values are −1.2, 5.6, 10.3×10⁻⁶/K. Zero-point motion alone swells the static cell by 0.40% in volume. The heat capacity at constant pressure adds T·V·α·C·α, which is 0.0047 k per atom at 300 K.

| T (K) | γ = αBV/Cv | α along a (10⁻⁶/K) | along b | along c | α volume | Volume over the static one (%) | Cp (J/(K mol of atoms)) |
| --- | --- | --- | --- | --- | --- | --- | --- |
| 30 | 0.617 | −0.71 | 2.15 | 4.64 | 5.65 | 0.405 | 2.841 |
| 40 | 0.584 | −0.73 | 2.55 | 5.86 | 7.25 | 0.411 | 3.849 |
| 50 | 0.536 | −0.72 | 2.72 | 6.63 | 8.22 | 0.419 | 4.757 |
| 75 | 0.428 | −0.62 | 2.79 | 7.59 | 9.38 | 0.441 | 6.794 |
| 100 | 0.356 | −0.45 | 2.81 | 8.03 | 9.96 | 0.466 | 8.674 |
| 125 | 0.312 | −0.19 | 2.88 | 8.34 | 10.55 | 0.491 | 10.478 |
| 150 | 0.286 | 0.14 | 2.96 | 8.63 | 11.21 | 0.518 | 12.180 |
| 200 | 0.259 | 0.80 | 3.12 | 9.20 | 12.60 | 0.578 | 15.113 |
| 250 | 0.247 | 1.39 | 3.25 | 9.66 | 13.81 | 0.644 | 17.352 |
| 300 | 0.241 | 1.86 | 3.35 | 10.02 | 14.77 | 0.716 | 19.007 |
| 350 | 0.238 | 2.22 | 3.43 | 10.29 | 15.51 | 0.791 | 20.229 |
| 400 | 0.237 | 2.50 | 3.49 | 10.49 | 16.08 | 0.870 | 21.141 |
| 450 | 0.235 | 2.71 | 3.55 | 10.64 | 16.52 | 0.952 | 21.834 |
| 500 | 0.235 | 2.89 | 3.59 | 10.76 | 16.86 | 1.035 | 22.369 |
| 600 | 0.234 | 3.13 | 3.65 | 10.92 | 17.35 | 1.207 | 23.125 |
| 700 | 0.233 | 3.29 | 3.69 | 11.02 | 17.67 | 1.382 | 23.620 |
| 800 | 0.233 | 3.40 | 3.72 | 11.09 | 17.88 | 1.560 | 23.964 |
| 900 | 0.233 | 3.48 | 3.75 | 11.14 | 18.04 | 1.739 | 24.213 |
| 1000 | 0.233 | 3.54 | 3.76 | 11.17 | 18.15 | 1.920 | 24.400 |

Under 30 K the mesh is too coarse for the few modes that count.

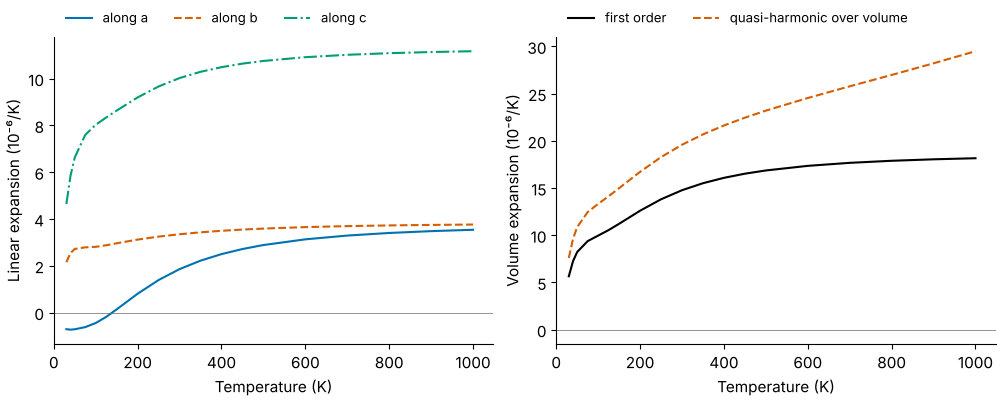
The coefficients of thermal expansion of F3, along the conventional cell's axes to first order (left) and of its volume (right). The quasi-harmonic curve ends where its least free energy leaves the volumes in the fit, or at 1,000 K.

#### The quasi-harmonic approximation over volume

At each of these volumes the cell's shape and the atoms were relaxed in the static potential, and the phonons were calculated again. Energies are in meV per atom, the static one being measured from the static minimum.

| Change (%) | Volume (Å³/atom) | Static energy | Static pressure (GPa) | Lowest mode (THz) | Mean (THz) | Phonons' free energy at 0 K | 300 K | 600 K | 900 K | In the fit |
| --- | --- | --- | --- | --- | --- | --- | --- | --- | --- | --- |
| −3.5 | 13.954 | 2.02 | 1.296 | 0.17 | 10.722 | 66.51 | 29.85 | −66.48 | −199.54 | yes |
| −2.0 | 14.171 | 0.65 | 0.731 | 0.16 | 10.691 | 66.32 | 29.51 | −67.05 | −200.36 | yes |
| −1.0 | 14.315 | 0.16 | 0.361 | 0.16 | 10.669 | 66.18 | 29.24 | −67.52 | −201.05 | yes |
| 0.0 | 14.460 | 0.00 | 0.000 | 0.15 | 10.648 | 66.06 | 29.00 | −67.92 | −201.62 | yes |
| 1.0 | 14.604 | 0.16 | −0.350 | 0.14 | 10.628 | 65.93 | 28.78 | −68.28 | −202.15 | yes |
| 2.0 | 14.749 | 0.63 | −0.685 | 0.15 | 10.606 | 65.80 | 28.50 | −68.78 | −202.86 | yes |
| 3.5 | 14.966 | 1.87 | −1.142 | 0.16 | 10.574 | 65.60 | 28.03 | −69.61 | −204.08 | yes |
| 5.0 | 15.183 | 3.70 | −1.553 | 0.15 | 10.543 | 65.40 | 27.56 | −70.46 | −205.32 | yes |
| 7.0 | 15.472 | 6.92 | −2.004 | 0.14 | 10.510 | 65.20 | 27.10 | −71.27 | −206.51 | yes |
| 9.5 | 15.834 | 11.95 | −2.422 | 0.11 | 10.472 | 64.96 | 26.31 | −72.75 | −208.70 | yes |

The static energy is fitted by a third-order Birch–Murnaghan curve, which gives the calculated pressures within 0.09 GPa, and the phonons' free energy by a parabola, which misses it at 300 K by at most 0.079 meV per atom. Their sum F is least at the equilibrium volume. There B = V·∂²F/∂V², α = (∂s/∂V)/B with s the entropy, and Cp = Cv + T·V·B·α².

| T (K) | Volume (Å³/atom) | B (GPa) | α volume (10⁻⁶/K) | The same to first order | Cp (J/(K mol of atoms)) |
| --- | --- | --- | --- | --- | --- |
| 0 | 14.5092 | 35.2 | 0.0 | 0.0 | 0.000 |
| 50 | 14.5135 | 35.0 | 10.9 | 8.2 | 4.761 |
| 75 | 14.5177 | 34.9 | 12.5 | 9.4 | 6.797 |
| 100 | 14.5224 | 34.7 | 13.3 | 10.0 | 8.677 |
| 125 | 14.5276 | 34.6 | 14.1 | 10.5 | 10.483 |
| 150 | 14.5327 | 34.4 | 15.0 | 11.2 | 12.187 |
| 200 | 14.5440 | 34.1 | 16.7 | 12.6 | 15.122 |
| 250 | 14.5572 | 33.7 | 18.3 | 13.8 | 17.361 |
| 300 | 14.5708 | 33.4 | 19.6 | 14.8 | 19.015 |
| 350 | 14.5854 | 33.0 | 20.7 | 15.5 | 20.235 |
| 400 | 14.6009 | 32.6 | 21.6 | 16.1 | 21.146 |
| 450 | 14.6169 | 32.2 | 22.4 | 16.5 | 21.837 |
| 500 | 14.6338 | 31.9 | 23.2 | 16.9 | 22.371 |
| 600 | 14.6686 | 31.1 | 24.5 | 17.3 | 23.126 |
| 700 | 14.7057 | 30.3 | 25.8 | 17.7 | 23.624 |
| 800 | 14.7442 | 29.5 | 27.0 | 17.9 | 23.972 |
| 900 | 14.7851 | 28.7 | 28.2 | 18.0 | 24.228 |
| 1000 | 14.8279 | 27.8 | 29.5 | 18.2 | 24.426 |

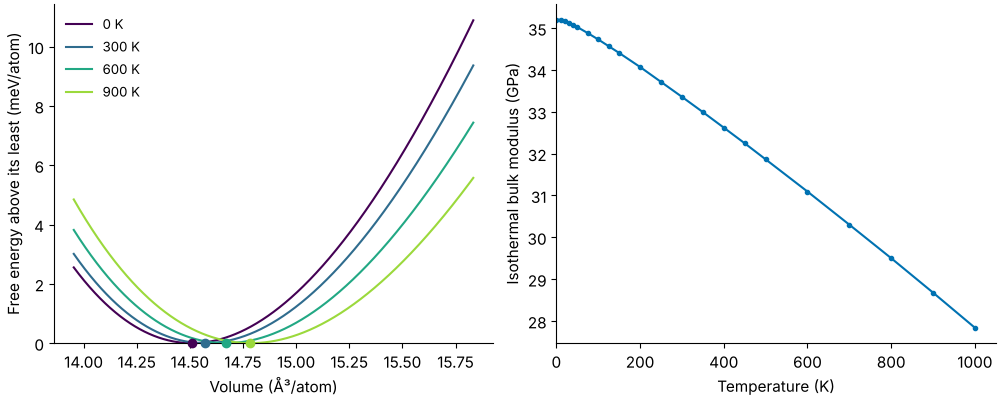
The fitted quasi-harmonic free energy of F3 against volume, each curve measured from its own lowest value, with a dot on each minimum that lies inside the range (left). The bulk modulus is the curvature at the minimum (right).

#### Error bars

The first-order calculation was repeated with a supercell of 1152 atoms, a mesh of 6×6×6 and strains of ±1.0%. Its lowest mode is 0.22 THz. At 300 K the two runs give the following.

| Run | α along a (10⁻⁶/K) | along b | along c | α volume | γ = αBV/Cv | Static B (GPa) | Cp (J/(K mol of atoms)) | Entropy (J/(K mol of atoms)) |
| --- | --- | --- | --- | --- | --- | --- | --- | --- |
| Main | 1.86 | 3.35 | 10.02 | 14.77 | 0.24 | 35.61 | 19.01 | 23.18 |
| Repeated | 2.47 | 2.59 | 11.52 | 17.81 | 0.29 | 35.75 | 19.02 | 23.18 |

The fit over volume was repeated without an outer volume.

| Fit | B (GPa) | α volume (10⁻⁶/K) |
| --- | --- | --- |
| All volumes | 33.36 | 19.58 |
| Without the smallest | 34.43 | 19.08 |
| Without the largest | 33.18 | 19.73 |

| Value | Source | Arithmetic | Change |
| --- | --- | --- | --- |
| Volume expansion, first order (10⁻⁶/K) | supercell, mesh and strain | 17.81 − 14.77 | 3.04 |
| Volume expansion, first order (10⁻⁶/K) | the two theories | 19.58 − 14.77 | 4.81 |
| Volume expansion, quasi-harmonic over volume (10⁻⁶/K) | the two theories | 14.77 − 19.58 | −4.81 |
| Volume expansion, quasi-harmonic over volume (10⁻⁶/K) | the fit's range | 19.08 − 19.58 | −0.50 |
| Grüneisen parameter, αBV/Cv | supercell, mesh and strain | 0.29 − 0.24 | 0.05 |
| Grüneisen parameter, αBV/Cv | the two theories | 4.81 × 0.0163, which is BV/Cv in 10⁶ K | 0.08 |
| Cp (J/(K mol of atoms)) | supercell, mesh and strain | 19.02 − 19.01 | 0.01 |
| Cp (J/(K mol of atoms)) | the expansion's bar | 2 × 5.69/17.10 × 0.04, which is Cp − Cv; 17.10 is the sum of the principal expansions without their signs | 0.03 |
| Vibrational entropy (J/(K mol of atoms)) | supercell, mesh and strain | 23.18 − 23.18 | 0.00 |
| Static bulk modulus (GPa) | supercell, mesh and strain | 35.75 − 35.61 | 0.14 |
| Bulk modulus, quasi-harmonic over volume (GPa) | the fit's range | 34.43 − 33.36 | 1.07 |

A value's bar is the root of the sum of the squares of its changes, and at least one in the last place that is printed.

### The polymorph's values

| At 300 K | Value | Error bar | The bar covers |
| --- | --- | --- | --- |
| Volume expansion, first order (10⁻⁶/K) | 14.8 | ±5.7 | supercell, mesh and strain; the two theories |
| Volume expansion, quasi-harmonic over volume (10⁻⁶/K) | 19.6 | ±4.8 | the two theories; the fit's range |
| Grüneisen parameter, αBV/Cv | 0.24 | ±0.09 | supercell, mesh and strain; the two theories |
| Cp (J/(K mol of atoms)) | 19.01 | ±0.03 | supercell, mesh and strain; the expansion's bar |
| Vibrational entropy (J/(K mol of atoms)) | 23.18 | ±0.01 | supercell, mesh and strain |
| Static bulk modulus (GPa) | 35.6 | ±0.1 | supercell, mesh and strain |
| Bulk modulus, quasi-harmonic over volume (GPa) | 33.4 | ±1.1 | the fit's range |
| Cp (J/(g K)) | 0.268 | ±0.001 | supercell, mesh and strain; the expansion's bar |
| Debye temperature of the hot limit, from the mean square frequency (K) | 786 | not calculated | nothing |

The linear expansion of F3 at 300 K, to first order and in 10⁻⁶/K, is:

| Run | Along a | Along b | Along c | Least principal value | Middle | Greatest |
| --- | --- | --- | --- | --- | --- | --- |
| Main | 1.9 | 3.3 | 10.0 | −1.2 | 5.6 | 10.3 |
| Repeated with other settings | 2.5 | 2.6 | 11.5 | −2.8 | 6.2 | 14.5 |

As a test, six supercells were drawn from the harmonic phonons' own distribution of displacements, with zero-point motion. This is the rms force that the harmonic constants miss in them, as a share of the whole, at the first of 100, 300 and 600 K where it passes 40%. The test's supercell is smaller than the phonons', and has harmonic constants of its own. A large share need not shift an element's mean frequency much.

| T (K) | All atoms of F3 | O | Ru | Ta | Tl |
| --- | --- | --- | --- | --- | --- |
| 300 | 22% | 20% | 19% | 26% | 40% |

No bar covers anharmonicity beyond the quasi-harmonic level or the functional's error. Over all directions, the two runs' linear expansions of F3 differ by up to 6.0 × 10⁻⁶/K, or 52% of the range of the main run's principal values, so the anisotropy isn't resolved. The potential has no spins, so magnetic order, its heat capacity and its coupling to the lattice are left out. For Tl in F3 40% of the rms force isn't harmonic at 300 K, so that element's motion is rough from there. No separate long-range electric term is added to the phonons, so the splitting of longitudinal from transverse optical modes is missing at Γ and rough near it. Values above room temperature assume that the phase survives.

## Powder patterns and thermal motion of polymorph F3

DFT here is VASP in r²SCAN+rVV10.

The phonons here are calculated in the learned interatomic potential that was used for the structure search.

A powder pattern is how a laboratory would recognise the phase. The lines' places follow from the cell by Bragg's law, λ = 2d sin θ, and their strengths from the structure factor F = Σ f·exp(−2π² g·U·g)·exp(2πi g·r), summed over the atoms. Here g is the reciprocal vector of length 1/d, r an atom's place, U its tensor of mean square displacements, and f its scattering strength. For X-rays f starts at the atomic number and falls with sin θ/λ, and for neutrons it's a fixed length, which doesn't grow with the atomic number. Both come from standard tables for neutral, natural atoms. The wavelength is set to λ = 1.5406 Å (copper Kα₁) throughout.

Polymorph F3's values are those of ordering F3-1 (P-1, 64 atoms) alone. It stands for 100% of the weight at 300 K, which is its own and that of any other orderings that weren't calculated and are assigned to it. It is periodic, so disorder among the sites isn't included.

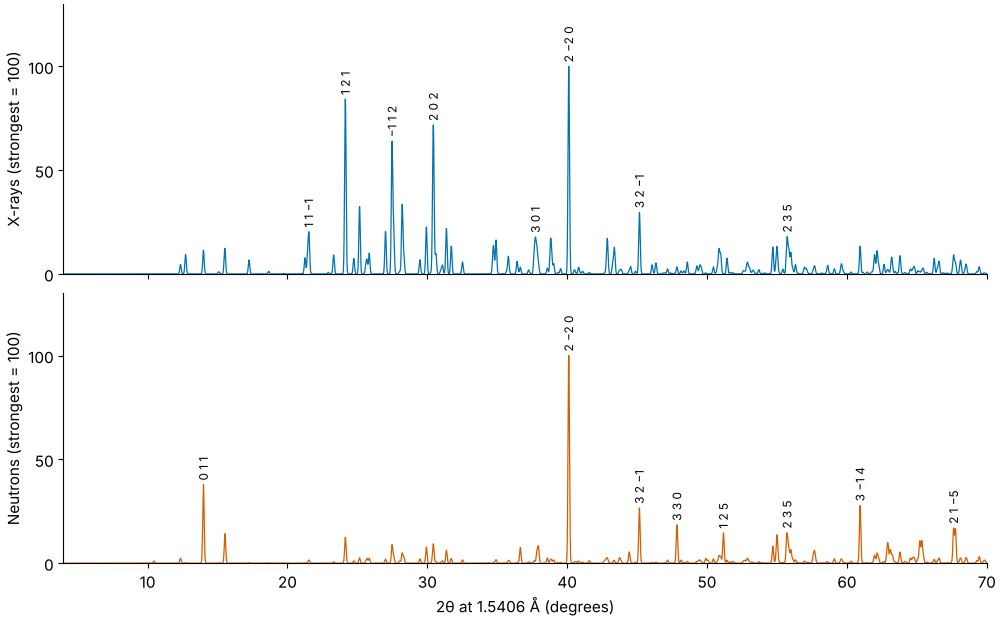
The calculated powder pattern of F3, for X-rays (top) and neutrons (bottom). Lines are given a full width of 0.12°, and some strong peaks are labelled, in the conventional cell of F3, by the reflection that adds the most at their top.

### Polymorph F3

DFT's static cell, in P-1, has a = 7.526, b = 7.559 and c = 8.996 Å, with α = 71.0°, β = 77.6° and γ = 73.3°. The thermal strain comes from the learned potential's phonons in twelve strained cells. To first order it is the elastic compliance times Σ E·γ/V, where E is a mode's energy with its zero-point part, γ its Grüneisen tensor and V the volume. At 300 K that gives 0.19%, 0.14% and 0.39% along a, b and c. The cell then has a = 7.541, b = 7.570 and c = 9.031 Å, with α = 70.9°, β = 77.6° and γ = 73.4°, which is 0.7% larger in volume. The fractional coordinates are left as DFT's.

#### Thermal motion

An atom of mass m has U = Σ E·e·e*/(m·ω²), averaged over the mesh's wave vectors and summed over the branches, where E is a mode's energy with its zero-point part and e the atom's part of its eigenvector. These come from the learned potential's harmonic phonons, on a mesh of 8×8×8. A finite mesh misses a little of the longest waves' motion. At 300 K the distinct sites have the following, in Å², with B = 8π²U for the mean.

| Element and Wyckoff letter | x | y | z | Least U | Middle | Greatest | Mean U | B |
| --- | --- | --- | --- | --- | --- | --- | --- | --- |
| O i | 0.1628 | 0.4600 | 0.7394 | 0.0063 | 0.0099 | 0.0118 | 0.0093 | 0.74 |
| O i | 0.7679 | 0.5784 | 0.8229 | 0.0051 | 0.0063 | 0.0105 | 0.0073 | 0.58 |
| O i | 0.6187 | 0.3705 | 0.1335 | 0.0051 | 0.0099 | 0.0226 | 0.0125 | 0.99 |
| O i | 0.9938 | 0.6810 | 0.9468 | 0.0057 | 0.0060 | 0.0110 | 0.0076 | 0.60 |
| O i | 0.5814 | 0.7818 | 0.0137 | 0.0064 | 0.0099 | 0.0157 | 0.0106 | 0.84 |
| O i | 0.9051 | 0.7230 | 0.5068 | 0.0065 | 0.0087 | 0.0101 | 0.0084 | 0.67 |
| O i | 0.5270 | 0.8182 | 0.5738 | 0.0053 | 0.0061 | 0.0107 | 0.0073 | 0.58 |
| O i | 0.7345 | 0.9481 | 0.6878 | 0.0058 | 0.0062 | 0.0105 | 0.0075 | 0.59 |
| O i | 0.3178 | 0.0410 | 0.7630 | 0.0062 | 0.0107 | 0.0149 | 0.0106 | 0.84 |
| O i | 0.1246 | 0.8737 | 0.6247 | 0.0042 | 0.0061 | 0.0121 | 0.0075 | 0.59 |
| Ru i | 0.9655 | 0.7195 | 0.7097 | 0.0037 | 0.0040 | 0.0084 | 0.0053 | 0.42 |
| Ru i | 0.7192 | 0.9703 | 0.4562 | 0.0038 | 0.0040 | 0.0091 | 0.0056 | 0.44 |
| Ta i | 0.5201 | 0.8284 | 0.8054 | 0.0048 | 0.0050 | 0.0101 | 0.0067 | 0.53 |
| Ta i | 0.7754 | 0.5443 | 0.0646 | 0.0047 | 0.0047 | 0.0111 | 0.0068 | 0.54 |
| Tl i | 0.9562 | 0.1749 | 0.8280 | 0.0189 | 0.0212 | 0.0319 | 0.0240 | 1.89 |
| Tl i | 0.2948 | 0.5255 | 0.4438 | 0.0136 | 0.0169 | 0.0255 | 0.0187 | 1.47 |

| T (K) | Mean U of O | Mean U of Ru | Mean U of Ta | Mean U of Tl |
| --- | --- | --- | --- | --- |
| 0 | 0.0030 | 0.0010 | 0.0009 | 0.0018 |
| 100 | 0.0043 | 0.0021 | 0.0024 | 0.0073 |
| 200 | 0.0065 | 0.0038 | 0.0046 | 0.0143 |
| 300 | 0.0089 | 0.0055 | 0.0068 | 0.0213 |
| 400 | 0.0114 | 0.0072 | 0.0090 | 0.0284 |
| 600 | 0.0166 | 0.0108 | 0.0134 | 0.0425 |
| 900 | 0.0246 | 0.0161 | 0.0201 | 0.0638 |

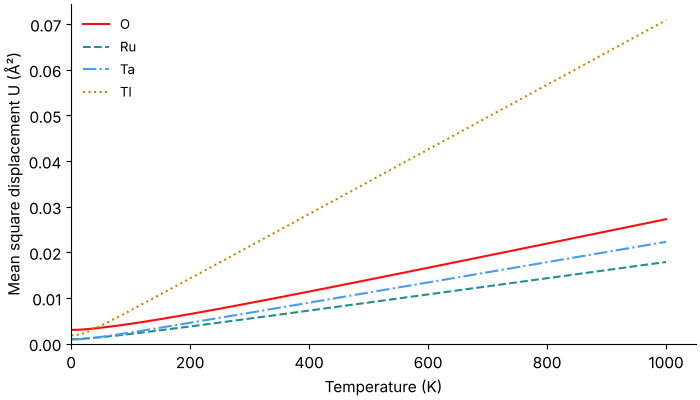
The harmonic mean square displacement along one direction in F3, averaged over directions and over each element's atoms. What remains at 0 K is zero-point motion.

#### The strongest X-ray line, worked through

For 1 2 1, d = 3.6840 Å, so 2θ = 24.14° and sin θ/λ = 0.1357 per Å. Each element's sum is over its atoms in the calculated cell of 64, and holds their phases and thermal factors.

| Element | f (electrons) | Sum, real part | Imaginary part |
| --- | --- | --- | --- |
| O | 6.71 | −2.814 | 0.000 |
| Ru | 38.78 | 5.935 | 0.000 |
| Ta | 66.24 | 7.483 | 0.000 |
| Tl | 74.07 | 3.548 | 0.000 |

Adding f times each sum gives |F| = 969.8 electrons. The line's strength is |F|² times the number of equivalent reflections, 2, times the Lorentz and polarisation factor (1 + cos²2θ)/(sin²θ·cos θ) = 42.9. Neutrons have the same form without the factor 1 + cos²2θ.

#### Lines

From 2θ = 3.1° to 70°, 188 distinct reflections reach 1% of the strongest for X-rays or for neutrons. These are the 150 strongest. Reflections that overlap are listed apart.

| h k l | d (Å) | 2θ (°) | Equivalents | X-ray F (electrons) | X-ray strength (strongest = 100) | Neutron F (fm) | Neutron strength (strongest = 100) |
| --- | --- | --- | --- | --- | --- | --- | --- |
| 0 0 1 | 8.4579 | 10.45 | 2 | 6.2 | 0.0 | 13.8 | 2.1 |
| 1 0 0 | 7.1604 | 12.35 | 2 | 113.4 | 5.4 | 24.5 | 4.7 |
| 0 1 0 | 6.9560 | 12.72 | 2 | 167.5 | 11.1 | 7.3 | 0.4 |
| 0 1 1 | 6.3234 | 13.99 | 2 | 203.5 | 13.5 | 110.7 | 74.7 |
| 1 1 1 | 5.7074 | 15.51 | 2 | 188.8 | 9.5 | 19.7 | 1.9 |
| 1 1 0 | 5.6991 | 15.54 | 2 | 144.9 | 5.5 | 72.9 | 26.3 |
| 1 0 −1 | 5.1357 | 17.25 | 2 | 194.2 | 8.0 | 11.1 | 0.5 |
| 0 1 2 | 4.1772 | 21.25 | 2 | 258.7 | 9.3 | 8.5 | 0.2 |
| −1 1 1 | 4.1406 | 21.44 | 2 | 285.7 | 11.1 | 15.4 | 0.6 |
| 1 1 −1 | 4.1227 | 21.54 | 2 | 401.6 | 21.8 | 32.9 | 2.8 |
| 1 −1 1 | 3.8142 | 23.30 | 2 | 307.5 | 10.8 | 24.0 | 1.3 |
| 1 2 1 | 3.6840 | 24.14 | 2 | 969.8 | 100.0 | 108.2 | 24.6 |
| 0 2 1 | 3.5950 | 24.75 | 2 | 295.2 | 8.8 | 33.3 | 2.2 |
| 2 1 0 | 3.5374 | 25.16 | 2 | 628.1 | 38.5 | 50.8 | 5.0 |
| 0 2 0 | 3.4780 | 25.59 | 2 | 178.8 | 3.0 | 17.4 | 0.6 |
| 2 0 1 | 3.4683 | 25.66 | 2 | 243.0 | 5.5 | 37.4 | 2.6 |
| 1 2 0 | 3.4625 | 25.71 | 2 | 175.0 | 2.9 | 33.4 | 2.1 |
| 1 0 −2 | 3.4445 | 25.84 | 2 | 357.4 | 11.8 | 49.9 | 4.6 |
| 1 2 2 | 3.2985 | 27.01 | 2 | 538.1 | 24.3 | 46.6 | 3.7 |
| −1 1 2 | 3.2434 | 27.48 | 2 | 957.1 | 74.1 | 102.5 | 17.2 |
| 0 1 −2 | 3.2299 | 27.60 | 2 | 538.6 | 23.3 | 63.9 | 6.6 |
| 2 1 2 | 3.1809 | 28.03 | 2 | 139.6 | 1.5 | 37.1 | 2.2 |
| 0 2 2 | 3.1617 | 28.20 | 2 | 714.6 | 39.1 | 77.7 | 9.4 |
| 2 0 −1 | 3.1488 | 28.32 | 2 | 355.8 | 9.6 | 60.3 | 5.6 |
| 2 2 1 | 3.0290 | 29.47 | 2 | 340.9 | 8.1 | 52.9 | 4.0 |
| 2 1 −1 | 2.9828 | 29.93 | 2 | 630.4 | 26.8 | 105.1 | 15.4 |
| 1 −1 2 | 2.9376 | 30.40 | 2 | 751.6 | 36.8 | 69.9 | 6.6 |
| 0 2 −1 | 2.9371 | 30.41 | 2 | 249.6 | 4.1 | 52.9 | 3.8 |
| 2 0 2 | 2.9335 | 30.45 | 2 | 894.1 | 52.0 | 84.4 | 9.6 |
| 2 −1 0 | 2.9179 | 30.61 | 2 | 421.2 | 11.4 | 32.6 | 1.4 |
| −1 2 1 | 2.8859 | 30.96 | 2 | 181.0 | 2.1 | 20.6 | 0.6 |
| 1 −2 0 | 2.8755 | 31.08 | 2 | 249.1 | 3.9 | 39.6 | 2.0 |
| 2 2 0 | 2.8495 | 31.37 | 2 | 647.2 | 25.5 | 97.1 | 12.0 |
| 0 0 3 | 2.8193 | 31.71 | 2 | 517.6 | 16.0 | 59.5 | 4.4 |
| 1 0 3 | 2.7522 | 32.51 | 2 | 279.1 | 4.4 | 39.5 | 1.9 |
| 2 −1 1 | 2.7503 | 32.53 | 2 | 213.8 | 2.6 | 32.2 | 1.2 |
| 1 −2 1 | 2.5841 | 34.69 | 2 | 376.4 | 6.9 | 0.9 | 0.0 |
| 2 1 3 | 2.5800 | 34.74 | 2 | 487.6 | 11.6 | 12.7 | 0.2 |
| 2 0 −2 | 2.5679 | 34.91 | 2 | 632.9 | 19.4 | 55.6 | 3.2 |
| 3 1 1 | 2.5070 | 35.79 | 2 | 461.6 | 9.8 | 44.5 | 2.0 |
| 2 2 3 | 2.4652 | 36.42 | 2 | 397.2 | 7.0 | 24.4 | 0.6 |
| 1 3 2 | 2.4500 | 36.65 | 2 | 297.2 | 3.8 | 124.2 | 14.8 |
| −2 1 2 | 2.4125 | 37.24 | 2 | 236.3 | 2.3 | 35.6 | 1.2 |
| 0 1 −3 | 2.3878 | 37.64 | 2 | 461.6 | 8.7 | 32.1 | 0.9 |
| 3 0 0 | 2.3868 | 37.66 | 2 | 205.0 | 1.7 | 39.2 | 1.4 |
| 3 0 1 | 2.3822 | 37.73 | 2 | 646.5 | 17.0 | 7.7 | 0.1 |
| 0 2 −2 | 2.3760 | 37.83 | 2 | 570.1 | 13.2 | 106.5 | 10.2 |
| 3 1 2 | 2.3695 | 37.94 | 2 | 386.4 | 6.0 | 129.8 | 15.1 |
| 2 3 1 | 2.3317 | 38.58 | 2 | 292.9 | 3.3 | 72.2 | 4.5 |
| 0 3 0 | 2.3187 | 38.81 | 2 | 665.6 | 17.0 | 58.3 | 2.9 |
| 1 2 −2 | 2.3141 | 38.89 | 2 | 495.4 | 9.4 | 50.2 | 2.2 |
| 2 3 2 | 2.3058 | 39.03 | 2 | 390.7 | 5.8 | 59.8 | 3.1 |
| 3 2 2 | 2.2781 | 39.53 | 2 | 285.3 | 3.0 | 29.1 | 0.7 |
| 1 1 4 | 2.2463 | 40.11 | 2 | 1277.5 | 58.1 | 345.1 | 96.8 |
| 2 −2 0 | 2.2461 | 40.11 | 2 | 1298.9 | 60.0 | 350.8 | 100.0 |
| 3 0 2 | 2.2094 | 40.81 | 2 | 238.5 | 1.9 | 12.0 | 0.1 |
| 3 1 −1 | 2.2088 | 40.82 | 2 | 234.4 | 1.9 | 48.7 | 1.9 |
| 1 2 4 | 2.1706 | 41.57 | 2 | 164.7 | 0.9 | 54.7 | 2.3 |
| 0 0 4 | 2.1145 | 42.73 | 2 | 136.5 | 0.6 | 58.9 | 2.5 |
| 1 3 −1 | 2.1097 | 42.83 | 2 | 462.0 | 6.6 | 62.7 | 2.8 |
| 0 3 3 | 2.1078 | 42.87 | 2 | 634.3 | 12.3 | 28.1 | 0.6 |
| 1 0 4 | 2.1061 | 42.91 | 2 | 335.9 | 3.5 | 49.2 | 1.7 |
| 0 3 −1 | 2.0902 | 43.25 | 2 | 412.9 | 5.1 | 16.6 | 0.2 |
| 3 2 3 | 2.0851 | 43.36 | 2 | 625.7 | 11.7 | 46.3 | 1.5 |
| 2 0 −3 | 2.0833 | 43.40 | 2 | 362.7 | 3.9 | 17.9 | 0.2 |
| 1 −3 0 | 2.0688 | 43.72 | 2 | 235.8 | 1.6 | 76.0 | 4.0 |
| 3 −1 1 | 2.0643 | 43.82 | 2 | 247.1 | 1.8 | 47.8 | 1.6 |
| −2 1 3 | 2.0373 | 44.43 | 2 | 176.6 | 0.9 | 124.4 | 10.5 |
| −3 1 1 | 2.0329 | 44.53 | 2 | 380.7 | 4.1 | 39.2 | 1.0 |
| 3 2 −1 | 2.0062 | 45.16 | 2 | 1037.4 | 29.4 | 275.4 | 50.0 |
| 3 3 1 | 2.0045 | 45.20 | 2 | 496.8 | 6.7 | 63.9 | 2.7 |
| 3 0 −2 | 1.9686 | 46.07 | 2 | 445.2 | 5.2 | 32.9 | 0.7 |
| 1 0 −4 | 1.9578 | 46.34 | 2 | 469.6 | 5.7 | 35.1 | 0.8 |
| 3 1 −2 | 1.9251 | 47.17 | 2 | 339.1 | 2.8 | 69.7 | 3.0 |
| 3 3 0 | 1.8997 | 47.84 | 2 | 408.2 | 4.0 | 246.6 | 36.3 |
| 2 3 4 | 1.8888 | 48.14 | 2 | 184.9 | 0.8 | 57.0 | 1.9 |
| −1 2 4 | 1.8724 | 48.58 | 2 | 541.3 | 6.8 | 51.6 | 1.5 |
| −2 2 3 | 1.8481 | 49.27 | 2 | 446.6 | 4.5 | 53.9 | 1.7 |
| 3 2 4 | 1.8402 | 49.49 | 2 | 406.4 | 3.7 | 34.5 | 0.7 |
| 4 1 2 | 1.8368 | 49.59 | 2 | 374.3 | 3.1 | 51.2 | 1.5 |
| 1 3 −2 | 1.8258 | 49.91 | 2 | 112.5 | 0.3 | 84.2 | 3.9 |
| 4 2 2 | 1.8209 | 50.05 | 2 | 70.9 | 0.1 | 74.4 | 3.1 |
| 0 4 1 | 1.8074 | 50.45 | 2 | 435.4 | 4.0 | 85.7 | 4.0 |
| 1 4 3 | 1.7974 | 50.75 | 2 | 372.9 | 2.9 | 42.2 | 1.0 |
| 1 1 −4 | 1.7940 | 50.86 | 2 | 800.8 | 13.4 | 111.7 | 6.7 |
| 4 0 0 | 1.7901 | 50.97 | 2 | 720.3 | 10.8 | 104.1 | 5.8 |
| −2 3 1 | 1.7839 | 51.17 | 2 | 57.2 | 0.1 | 164.0 | 14.4 |
| 1 2 5 | 1.7836 | 51.17 | 2 | 76.4 | 0.1 | 165.4 | 14.6 |
| 2 4 3 | 1.7755 | 51.42 | 2 | 665.1 | 9.0 | 73.7 | 2.9 |
| 0 4 0 | 1.7390 | 52.59 | 2 | 293.3 | 1.7 | 58.6 | 1.8 |
| 2 4 0 | 1.7313 | 52.84 | 2 | 410.6 | 3.2 | 59.4 | 1.8 |
| 4 2 3 | 1.7291 | 52.91 | 2 | 420.4 | 3.4 | 72.6 | 2.7 |
| 0 2 5 | 1.7258 | 53.02 | 2 | 373.6 | 2.6 | 47.0 | 1.1 |
| 4 0 −1 | 1.7056 | 53.70 | 2 | 341.1 | 2.1 | 50.8 | 1.3 |
| 3 4 1 | 1.6766 | 54.70 | 2 | 906.3 | 14.5 | 181.3 | 15.7 |
| −3 2 2 | 1.6703 | 54.93 | 2 | 528.3 | 4.9 | 94.2 | 4.2 |
| −1 3 4 | 1.6681 | 55.01 | 2 | 878.6 | 13.5 | 228.1 | 24.7 |
| 1 3 5 | 1.6664 | 55.07 | 2 | 269.6 | 1.3 | 62.0 | 1.8 |
| 1 4 4 | 1.6566 | 55.42 | 2 | 395.8 | 2.7 | 31.6 | 0.5 |
| −1 4 1 | 1.6494 | 55.68 | 2 | 765.4 | 9.9 | 181.5 | 15.3 |
| 2 3 5 | 1.6477 | 55.74 | 2 | 934.8 | 14.8 | 200.9 | 18.8 |
| 1 4 −1 | 1.6449 | 55.85 | 2 | 839.8 | 11.9 | 165.9 | 12.7 |
| 4 3 3 | 1.6409 | 55.99 | 2 | 837.8 | 11.7 | 162.6 | 12.2 |
| −1 1 5 | 1.6374 | 56.13 | 2 | 422.6 | 3.0 | 92.1 | 3.9 |
| −1 4 2 | 1.6321 | 56.32 | 2 | 569.2 | 5.4 | 83.5 | 3.2 |
| 2 0 5 | 1.6155 | 56.96 | 2 | 464.2 | 3.5 | 62.1 | 1.7 |
| 4 0 3 | 1.6123 | 57.08 | 2 | 410.5 | 2.7 | 31.4 | 0.4 |
| 1 0 −5 | 1.5990 | 57.60 | 2 | 385.5 | 2.3 | 130.2 | 7.5 |
| −4 1 1 | 1.5965 | 57.70 | 2 | 516.6 | 4.2 | 152.6 | 10.3 |
| 1 −2 4 | 1.5733 | 58.63 | 2 | 559.0 | 4.7 | 47.0 | 0.9 |
| 4 −1 2 | 1.5617 | 59.11 | 2 | 272.6 | 1.1 | 66.8 | 1.9 |
| 2 −3 2 | 1.5498 | 59.61 | 2 | 582.2 | 4.9 | 86.5 | 3.1 |
| 1 −1 5 | 1.5338 | 60.29 | 2 | 269.9 | 1.0 | 67.8 | 1.9 |
| 3 −1 4 | 1.5190 | 60.94 | 2 | 1055.2 | 15.4 | 364.4 | 53.8 |
| 4 3 −1 | 1.4972 | 61.93 | 2 | 447.5 | 2.7 | 71.3 | 2.0 |
| 2 3 −3 | 1.4959 | 61.99 | 2 | 840.8 | 9.4 | 123.3 | 6.0 |
| 5 2 1 | 1.4924 | 62.15 | 2 | 970.9 | 12.5 | 140.9 | 7.8 |
| 1 5 1 | 1.4897 | 62.28 | 2 | 528.8 | 3.7 | 76.0 | 2.3 |
| 2 5 3 | 1.4816 | 62.65 | 2 | 648.3 | 5.5 | 56.6 | 1.2 |
| 3 −2 3 | 1.4772 | 62.86 | 2 | 228.7 | 0.7 | 120.9 | 5.7 |
| 3 0 5 | 1.4768 | 62.88 | 2 | 217.4 | 0.6 | 121.3 | 5.7 |
| 2 2 −4 | 1.4754 | 62.94 | 2 | 330.0 | 1.4 | 188.2 | 13.7 |
| 5 1 0 | 1.4723 | 63.10 | 2 | 262.5 | 0.9 | 177.7 | 12.1 |
| −3 1 4 | 1.4702 | 63.19 | 2 | 812.6 | 8.4 | 102.6 | 4.0 |
| 2 −2 4 | 1.4688 | 63.26 | 2 | 283.4 | 1.0 | 105.3 | 4.3 |
| 0 2 6 | 1.4582 | 63.77 | 2 | 596.8 | 4.5 | 110.2 | 4.6 |
| −3 3 2 | 1.4576 | 63.80 | 2 | 713.7 | 6.4 | 125.8 | 6.0 |
| −2 4 2 | 1.4429 | 64.53 | 2 | 323.4 | 1.3 | 78.2 | 2.3 |
| 1 3 6 | 1.4426 | 64.55 | 2 | 362.2 | 1.6 | 80.9 | 2.4 |
| 0 5 1 | 1.4397 | 64.70 | 2 | 314.4 | 1.2 | 98.3 | 3.6 |
| 3 4 5 | 1.4376 | 64.80 | 2 | 200.3 | 0.5 | 79.0 | 2.3 |
| 0 4 5 | 1.4324 | 65.07 | 2 | 334.7 | 1.3 | 85.3 | 2.7 |
| 1 5 0 | 1.4296 | 65.21 | 2 | 334.1 | 1.3 | 237.8 | 20.8 |
| 4 4 4 | 1.4268 | 65.35 | 2 | 345.1 | 1.4 | 234.2 | 20.1 |
| 4 4 0 | 1.4248 | 65.46 | 2 | 460.2 | 2.5 | 138.0 | 7.0 |
| 4 1 −3 | 1.4099 | 66.24 | 2 | 874.5 | 8.8 | 97.1 | 3.4 |
| 2 −3 3 | 1.4054 | 66.47 | 2 | 514.7 | 3.0 | 76.4 | 2.1 |
| 4 1 5 | 1.4032 | 66.59 | 2 | 773.8 | 6.8 | 115.0 | 4.7 |
| −1 1 6 | 1.3847 | 67.60 | 2 | 606.5 | 4.1 | 49.2 | 0.8 |
| 2 1 −5 | 1.3842 | 67.63 | 2 | 716.0 | 5.7 | 300.0 | 31.4 |
| −4 2 2 | 1.3833 | 67.68 | 2 | 464.9 | 2.4 | 25.8 | 0.2 |
| 5 0 −1 | 1.3818 | 67.76 | 2 | 740.4 | 6.0 | 301.9 | 31.7 |
| 2 0 6 | 1.3761 | 68.08 | 2 | 507.5 | 2.8 | 72.7 | 1.8 |
| 4 −2 2 | 1.3752 | 68.13 | 2 | 702.4 | 5.4 | 97.1 | 3.3 |
| 3 1 6 | 1.3688 | 68.49 | 2 | 472.7 | 2.4 | 63.2 | 1.4 |
| 5 2 4 | 1.3680 | 68.54 | 2 | 376.2 | 1.5 | 79.6 | 2.2 |
| 1 3 −4 | 1.3679 | 68.54 | 2 | 409.6 | 1.8 | 76.3 | 2.0 |
| 1 −2 5 | 1.3550 | 69.29 | 2 | 360.1 | 1.4 | 85.6 | 2.5 |
| 5 0 3 | 1.3522 | 69.46 | 2 | 615.6 | 4.0 | 127.7 | 5.5 |
| 2 4 6 | 1.3455 | 69.85 | 2 | 60.2 | 0.0 | 76.9 | 2.0 |

### Limits

As a test, six supercells were drawn from the harmonic phonons' own distribution of displacements, with zero-point motion. This is the rms force that the harmonic constants miss in them, as a share of the whole, at the first of 100, 300 and 600 K where it passes 40%. The test's supercell is smaller than the phonons', and has harmonic constants of its own. A large share need not shift an element's mean frequency much.

| T (K) | All atoms of F3 | O | Ru | Ta | Tl |
| --- | --- | --- | --- | --- | --- |
| 300 | 22% | 20% | 19% | 26% | 40% |

Texture, absorption, anomalous scattering and diffuse scattering are left out. Each ordering is periodic, so lines that come only from its order would be weaker, broader or absent in a disordered sample. The neutron pattern is the nuclei's alone, with no magnetic lines. For Tl in F3 40% of the rms force isn't harmonic at 300 K, so that element's motion is rough from there. No separate long-range electric term is added to the phonons, so the splitting of longitudinal from transverse optical modes is missing at Γ and rough near it.

## Local structure and the atoms' vibrations of polymorph F3

The phonons here are calculated in the learned interatomic potential that was used for the structure search.

Total scattering and X-ray absorption fine structure see distances between atoms, blurred by vibration. Neighbours tend to move together, so the blur is less than their separate motions would give. For two atoms joined by the unit vector d, the mean square relative displacement is σ² = d·U₁·d + d·U₂·d − 2⟨(d·u₁)(d·u₂)⟩, where U is an atom's own mean square displacement and the last term is summed over all the phonons with their phases.

Polymorph F3's values are those of ordering F3-1 (P-1, 64 atoms) alone. It stands for 100% of the weight at 300 K, which is its own and that of any other orderings that weren't calculated and are assigned to it. It is periodic, so disorder among the sites isn't included.

### Polymorph F3

The phonons are the learned potential's, from a supercell of 2816 atoms and a mesh of 8×8×8 wave vectors. Distances are those of its static structure, with no thermal expansion.

#### Near contacts

Each row is a set of contacts that symmetry makes equal, in the first shell of its two elements. Two elements are listed if their shortest distance is within 1.25 times the larger of their nearest-neighbour distances. A shell ends at the widest gap in their distances that begins within 1.35 times the shortest. σ² is in Å². The last column is the share of the two atoms' separate motion at 300 K that their moving together removes.

| Pair | Length (Å) | In the primitive cell | σ² at 20 K | σ² at 100 K | σ² at 200 K | σ² at 300 K | σ² at 450 K | σ² at 600 K | Correlation |
| --- | --- | --- | --- | --- | --- | --- | --- | --- | --- |
| Ru–O | 1.788 | 2 | 0.0015 | 0.0015 | 0.0016 | 0.0017 | 0.0020 | 0.0024 | 80% |
| Ru–O | 1.796 | 2 | 0.0015 | 0.0015 | 0.0016 | 0.0018 | 0.0021 | 0.0024 | 79% |
| Ru–O | 1.976 | 2 | 0.0024 | 0.0024 | 0.0026 | 0.0029 | 0.0037 | 0.0045 | 78% |
| Ru–O | 1.976 | 2 | 0.0024 | 0.0024 | 0.0026 | 0.0029 | 0.0037 | 0.0046 | 79% |
| Ru–O | 1.978 | 2 | 0.0023 | 0.0024 | 0.0026 | 0.0029 | 0.0037 | 0.0046 | 67% |
| Ru–O | 1.998 | 2 | 0.0024 | 0.0024 | 0.0026 | 0.0030 | 0.0038 | 0.0047 | 67% |
| Ru–O | 2.047 | 2 | 0.0025 | 0.0025 | 0.0028 | 0.0032 | 0.0041 | 0.0051 | 77% |
| Ru–O | 2.048 | 2 | 0.0025 | 0.0025 | 0.0028 | 0.0032 | 0.0041 | 0.0051 | 76% |
| Ru–O | 2.068 | 2 | 0.0027 | 0.0027 | 0.0030 | 0.0035 | 0.0045 | 0.0057 | 76% |
| Ru–O | 2.073 | 2 | 0.0028 | 0.0028 | 0.0031 | 0.0036 | 0.0047 | 0.0059 | 76% |
| Ru–O | 2.075 | 2 | 0.0026 | 0.0026 | 0.0029 | 0.0034 | 0.0043 | 0.0054 | 74% |
| Ru–O | 2.095 | 2 | 0.0027 | 0.0027 | 0.0030 | 0.0036 | 0.0046 | 0.0058 | 73% |
| Ta–O | 1.862 | 2 | 0.0017 | 0.0017 | 0.0018 | 0.0019 | 0.0023 | 0.0027 | 86% |
| Ta–O | 1.874 | 2 | 0.0016 | 0.0017 | 0.0018 | 0.0021 | 0.0025 | 0.0030 | 82% |
| Ta–O | 1.903 | 2 | 0.0019 | 0.0019 | 0.0021 | 0.0023 | 0.0028 | 0.0035 | 84% |
| Ta–O | 1.912 | 2 | 0.0019 | 0.0020 | 0.0021 | 0.0024 | 0.0029 | 0.0036 | 83% |
| Ta–O | 1.945 | 2 | 0.0018 | 0.0019 | 0.0022 | 0.0025 | 0.0032 | 0.0040 | 80% |
| Ta–O | 1.953 | 2 | 0.0021 | 0.0022 | 0.0025 | 0.0029 | 0.0036 | 0.0045 | 82% |
| Ta–O | 2.012 | 2 | 0.0023 | 0.0024 | 0.0026 | 0.0031 | 0.0040 | 0.0050 | 72% |
| Ta–O | 2.054 | 2 | 0.0026 | 0.0027 | 0.0032 | 0.0040 | 0.0053 | 0.0067 | 77% |
| Ta–O | 2.096 | 2 | 0.0027 | 0.0029 | 0.0034 | 0.0042 | 0.0057 | 0.0072 | 74% |
| Ta–O | 2.110 | 2 | 0.0027 | 0.0030 | 0.0036 | 0.0045 | 0.0061 | 0.0077 | 57% |
| Ta–O | 2.112 | 2 | 0.0029 | 0.0032 | 0.0039 | 0.0049 | 0.0067 | 0.0086 | 65% |
| Ta–O | 2.218 | 2 | 0.0034 | 0.0038 | 0.0049 | 0.0064 | 0.0089 | 0.0115 | 58% |
| Tl–O | 2.559 | 2 | 0.0044 | 0.0063 | 0.0098 | 0.0137 | 0.0198 | 0.0260 | 42% |
| Tl–O | 2.583 | 2 | 0.0041 | 0.0064 | 0.0105 | 0.0148 | 0.0215 | 0.0283 | 45% |
| Tl–O | 2.595 | 2 | 0.0039 | 0.0063 | 0.0102 | 0.0144 | 0.0209 | 0.0275 | 48% |
| Tl–O | 2.639 | 2 | 0.0043 | 0.0074 | 0.0124 | 0.0177 | 0.0258 | 0.0341 | 40% |
| Tl–O | 2.730 | 2 | 0.0058 | 0.0102 | 0.0174 | 0.0250 | 0.0368 | 0.0488 | 24% |
| Tl–O | 2.757 | 2 | 0.0046 | 0.0089 | 0.0153 | 0.0221 | 0.0324 | 0.0429 | 33% |
| Tl–O | 2.838 | 2 | 0.0054 | 0.0115 | 0.0204 | 0.0296 | 0.0437 | 0.0580 | 14% |
| Tl–O | 2.932 | 2 | 0.0050 | 0.0101 | 0.0176 | 0.0255 | 0.0375 | 0.0497 | 13% |
| Tl–O | 2.934 | 2 | 0.0046 | 0.0085 | 0.0145 | 0.0208 | 0.0306 | 0.0405 | 23% |
| Tl–O | 3.005 | 2 | 0.0051 | 0.0102 | 0.0178 | 0.0258 | 0.0380 | 0.0504 | 20% |
| Tl–O | 3.167 | 2 | 0.0049 | 0.0088 | 0.0150 | 0.0215 | 0.0316 | 0.0418 | 34% |

Where a shell is narrow, a measurement sees its thermal σ² and the static variance of its lengths added together. By kind, and split at any gap of over 0.2 Å, these are:

| Pair | Contacts in the primitive cell | Mean length (Å) | Static variance (Å²) | Thermal σ² at 20 K (Å²) | At 300 K | Range of lengths (Å) | Range of σ² at 300 K |
| --- | --- | --- | --- | --- | --- | --- | --- |
| Ru–O | 24 | 1.993 | 0.0097 | 0.0023 | 0.0030 | 1.788 to 2.095 | 0.0017 to 0.0036 |
| Ta–O | 24 | 2.004 | 0.0118 | 0.0023 | 0.0034 | 1.862 to 2.218 | 0.0019 to 0.0064 |
| Tl–O | 22 | 2.794 | 0.0357 | 0.0047 | 0.0210 | 2.559 to 3.167 | 0.0137 to 0.0296 |

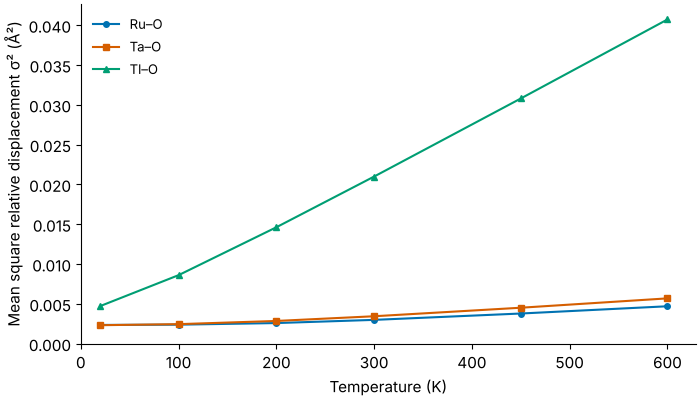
The mean σ² of each kind of near contact in F3. A stiff bond has a small value that rises slowly.

#### Pair distribution

Every pair within 13.5 Å adds a Gaussian of variance σ² at its distance. With ρᵢⱼ(r) the pairs of two elements per Å and per atom, each counted from both of its atoms, ρ the atoms per Å³ and w an element's weight, G(r) = Σ wᵢ·wⱼ·ρᵢⱼ(r)/(⟨w⟩²·r) − 4πr·ρ. Here ρ = 1/14.460. For X-rays w is taken as the atomic number, and for neutrons it is the natural element's scattering length in pymatgen's table. At 300 K, in 1/Å²:

| r (Å) | X-rays | neutrons |
| --- | --- | --- |
| 1.20 | −1.04 | −1.04 |
| 1.30 | −1.13 | −1.13 |
| 1.40 | −1.22 | −1.22 |
| 1.50 | −1.30 | −1.30 |
| 1.60 | −1.39 | −1.39 |
| 1.70 | −1.43 | −1.35 |
| 1.80 | −0.71 | 0.19 |
| 1.90 | 0.43 | 1.66 |
| 2.00 | 0.68 | 2.99 |
| 2.10 | 0.09 | 1.83 |
| 2.20 | −1.37 | −1.04 |
| 2.30 | −1.85 | −1.77 |
| 2.40 | −1.90 | −1.75 |
| 2.50 | −1.70 | −0.93 |
| 2.60 | −1.50 | 0.34 |
| 2.70 | −1.56 | 0.81 |
| 2.80 | −1.55 | 1.82 |
| 2.90 | −0.79 | 2.05 |
| 3.00 | 0.29 | 1.24 |
| 3.10 | 1.77 | 0.53 |
| 3.20 | 2.97 | −0.09 |
| 3.30 | 0.89 | −1.16 |
| 3.40 | 0.17 | −1.08 |
| 3.50 | 0.51 | −0.03 |
| 3.60 | 1.10 | 0.58 |
| 3.70 | 0.64 | −0.17 |
| 3.80 | 2.25 | −0.16 |
| 3.90 | −0.02 | −0.83 |
| 4.00 | −1.04 | −0.75 |
| 4.10 | −1.00 | −0.80 |
| 4.20 | −0.29 | −0.61 |
| 4.30 | 0.04 | −0.60 |
| 4.40 | −0.21 | −1.17 |
| 4.50 | −0.12 | −1.04 |
| 4.60 | 0.57 | −0.02 |
| 4.70 | 1.41 | 1.22 |
| 4.80 | 1.34 | 1.67 |
| 4.90 | 0.46 | 1.08 |
| 5.00 | 0.59 | 1.23 |
| 5.10 | 0.92 | 1.43 |
| 5.20 | 0.68 | 0.76 |
| 5.30 | 0.66 | −0.12 |
| 5.40 | 0.37 | −0.90 |
| 5.50 | −0.86 | −1.27 |
| 5.60 | −1.53 | −1.11 |
| 5.70 | −2.12 | −1.21 |
| 5.80 | −2.76 | −1.56 |
| 5.90 | −2.61 | −1.40 |
| 6.00 | −1.20 | −0.33 |
| 6.10 | 0.69 | 0.88 |
| 6.20 | 1.09 | 1.29 |
| 6.30 | 0.39 | 0.99 |
| 6.40 | −0.73 | −0.10 |
| 6.50 | −1.57 | −1.23 |
| 6.60 | −1.54 | −1.57 |
| 6.70 | −1.04 | −1.38 |
| 6.80 | −0.44 | −0.98 |
| 6.90 | 0.15 | −0.24 |
| 7.00 | 1.02 | 0.66 |
| 7.10 | 1.49 | 1.06 |
| 7.20 | 1.64 | 1.34 |
| 7.30 | 2.38 | 1.99 |
| 7.40 | 3.31 | 2.42 |
| 7.50 | 3.86 | 2.55 |
| 7.60 | 2.64 | 1.84 |
| 7.70 | 0.31 | 0.65 |
| 7.80 | −1.59 | −0.26 |
| 7.90 | −2.42 | −0.80 |
| 8.00 | −1.92 | −0.97 |

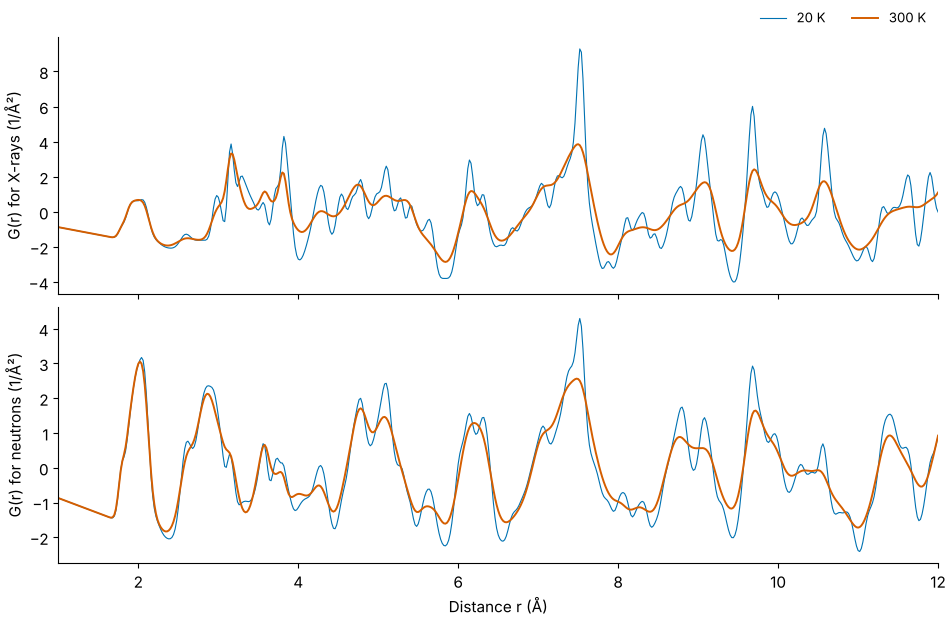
The reduced pair distribution function of F3 at 20 and 300 K, weighted for X-rays and for neutrons. The peaks' widths come from harmonic vibration alone, with no instrument's blur.

#### Kinetic energies and isotopes

An atom's kinetic energy K is half of its share of every mode's energy, and its mean force constant is its mass times its mean square angular frequency. K exceeds the classical 3kT/2 by an amount that, when hot, goes as the force constant over the mass, so among one element's sites the stiffest draws the heavy isotopes most. Modes too soft to count elsewhere are given their classical energy here. For a nominal isotope one unit heavier than the element's mean mass m, whether or not it has one, ln β = (K/kT − 3/2)/(m + 1), to first order in the mass. For the first site below at 300 K that is (53.494/25.852 − 1.5)/(16.00 + 1) = 33.49×10⁻³. Between two phases at equilibrium the difference of their 1000 ln β is the vibrational part of the fractionation, per thousand. In the heaviest elements the nucleus's size matters more.

| Element | Atoms | Nearest neighbour (Å) | K at 20 K (meV) | K at 300 K | K at 600 K | Force constant (N/m) | 1000 ln β at 300 K | At 600 K |
| --- | --- | --- | --- | --- | --- | --- | --- | --- |
| O | 2 | 1.903 | 40.617 | 53.494 | 85.531 | 209 | 33.49 | 9.07 |
| O | 2 | 1.978 | 42.844 | 54.182 | 85.825 | 215 | 35.05 | 9.41 |
| O | 2 | 1.874 | 40.238 | 55.025 | 86.775 | 247 | 36.97 | 10.49 |
| O | 2 | 2.054 | 44.065 | 54.879 | 86.206 | 225 | 36.64 | 9.84 |
| O | 2 | 1.912 | 43.663 | 55.960 | 86.993 | 248 | 39.10 | 10.74 |
| O | 2 | 1.976 | 40.535 | 52.912 | 85.108 | 196 | 32.16 | 8.59 |
| O | 2 | 1.998 | 44.778 | 55.309 | 86.436 | 231 | 37.62 | 10.10 |
| O | 2 | 2.012 | 45.486 | 55.858 | 86.757 | 240 | 38.87 | 10.47 |
| O | 2 | 1.862 | 40.846 | 54.187 | 86.008 | 222 | 35.06 | 9.62 |
| O | 2 | 1.788 | 54.004 | 63.601 | 91.860 | 386 | 56.49 | 16.27 |
| Ru | 2 | 1.796 | 24.975 | 45.545 | 81.155 | 591 | 2.56 | 0.68 |
| Ru | 2 | 1.788 | 24.849 | 45.489 | 81.126 | 586 | 2.54 | 0.68 |
| Ta | 2 | 1.862 | 15.794 | 42.051 | 79.289 | 508 | 0.70 | 0.18 |
| Ta | 2 | 1.874 | 15.983 | 41.992 | 79.247 | 495 | 0.68 | 0.18 |
| Tl | 2 | 2.639 | 5.033 | 39.005 | 77.670 | 37 | 0.04 | 0.01 |
| Tl | 2 | 2.559 | 5.666 | 39.079 | 77.707 | 49 | 0.06 | 0.01 |

### Limits

As a test, six supercells were drawn from the harmonic phonons' own distribution of displacements, with zero-point motion. This is the rms force that the harmonic constants miss in them, as a share of the whole, at the first of 100, 300 and 600 K where it passes 40%. The test's supercell is smaller than the phonons', and has harmonic constants of its own. A large share need not shift an element's mean frequency much.

| T (K) | All atoms of F3 | O | Ru | Ta | Tl |
| --- | --- | --- | --- | --- | --- |
| 300 | 22% | 20% | 19% | 26% | 40% |

The motion is harmonic, so the peaks are symmetric. These values have no error bar of their own. The potential has no spins, so magnetic order, its heat capacity and its coupling to the lattice are left out. For Tl in F3 40% of the rms force isn't harmonic at 300 K, so that element's motion is rough from there. No separate long-range electric term is added to the phonons, so the splitting of longitudinal from transverse optical modes is missing at Γ and rough near it.

